# Simulated properties of Ta4Se3O19, polymorph S2

The nominal charges in Ta4Se3O19 are Ta +5, Se +6 and O -2. A structure search gave the polymorphs and their orderings their names. “The learned potential” is the interatomic potential of that search. Our DFT code, like VASP, is a plane-wave DFT code. r²SCAN+EpsX is a hybrid whose share of exact exchange is set by the crystal's calculated ε∞. These logs supplement a report on the compound, whose other calculations supply the inputs that aren't derived here.

S2, an ordered state, as relaxed in r²SCAN+rVV10 with no U, in fractional coordinates:
P1; a 7.154, b 9.709, c 10.750, α 77.1, β 83.6, γ 79.9
Ta 0.178 0.413 0.727
Ta 0.013 0.103 0.981
Ta 0.733 0.674 0.750
Ta 0.397 0.795 0.010
Ta 0.671 0.905 0.226
Ta 0.532 0.591 0.480
Ta 0.223 0.166 0.259
Ta 0.910 0.276 0.530
Se 0.079 0.583 0.973
Se 0.302 0.510 0.234
Se 0.631 0.318 0.835
Se 0.614 0.180 0.367
Se 0.020 0.930 0.730
Se 0.128 0.817 0.335
O 0.722 0.220 0.967
O 0.387 0.480 0.615
O 0.252 0.799 0.201
O 0.433 0.586 0.100
O 0.067 0.271 0.854
O 0.320 0.349 0.186
O 0.574 0.747 0.340
O 0.138 0.745 0.973
O 0.517 0.762 0.856
O 0.763 0.466 0.478
O 0.622 0.488 0.840
O 0.785 0.426 0.159
O 0.217 0.544 0.843
O 0.415 0.282 0.836
O 0.860 0.642 0.918
O 0.820 0.522 0.203
O 0.603 0.836 0.082
O 0.087 0.185 0.113
O 0.953 0.553 0.696
O 0.228 0.705 0.457
O 0.875 0.985 0.117
O 0.759 0.279 0.709
O 0.014 0.071 0.606
O 0.457 0.476 0.348
O 0.834 0.854 0.694
O 0.915 0.009 0.850
O 0.674 0.192 0.511
O 0.015 0.257 0.365
O 0.251 0.984 0.966
O 0.116 0.982 0.356
O 0.412 0.060 0.702
O 0.703 0.004 0.368
O 0.918 0.772 0.329
O 0.379 0.166 0.407
O 0.440 0.975 0.633
O 0.115 0.333 0.590
O 0.601 0.687 0.603
O 0.448 0.048 0.203
Ta has 6 O at 1.85–2.27 Å; Se has 3 or 4 O at 1.63–1.74 Å; O–O contacts of 1.21 Å.
By those neighbours, the Ta polyhedra share corners with one another and form a three-dimensional network; no two Se share an anion. All the bonds between cations and anions together form isolated groups and a three-dimensional network.

A calculation below may use another cell or other axes, or relax the structure again.

## Magnetism of Ta4Se3O19, polymorph S2

These runs are our DFT code's, and start from VASP's structure. Unless another functional is named they are based on r²SCAN, with a Hubbard U where the polymorph has one.

These runs look for the magnetic ground state. They fix a Hubbard U, try several fillings of the open shells, and go on to compare spin orders where there are any to compare.

Starting structure, polymorph S2, as r²SCAN+rVV10 relaxed it
atoms  volume (Å³ an atom)
52     13.739

The state that goes on, after relaxation of the cell and atoms in r²SCAN+D4, polymorph S2
state    atoms  volume (Å³ an atom)  space group  E (eV)         gap (eV)  moments (μB)
start 1  52     13.808               P1           -134033.29011  2.555     O |m| 0.00 to 0.57

The primitive cell to which the supercells and wavevectors below refer, and its spins, polymorph S2
a =   7.1666  -0.0002   0.0079  (Å; length 7.167)
b =   1.6922   9.5728   0.0072  (Å; length 9.721)
c =   1.1885   2.2230  10.4682  (Å; length 10.767)
element  fractional position   moment (μB)
O        0.7852 0.4263 0.1595  +0.57
O        0.4114 0.0588 0.7010  +0.56

Collinear spin orders in r²SCAN, polymorph S2, with each oxygen molecule as one spin at its centre: the lowest 14 of 19, each against parallel spins in its own supercell (rows of the matrix on the primitive cell)
supercell    spins  above parallel (meV a primitive cell)  gap (eV)
100/020/001  uddu   -0.023                                 2.56
100/010/002  uddu   -0.016                                 2.56
100/010/001  ud     -0.016                                 2.56
100/011/002  uddu   -0.013                                 2.56
100/011/002  uuud   -0.009                                 2.56
100/010/002  uuud   -0.008                                 2.55
100/011/002  uudd   -0.007                                 2.56
100/010/002  uudd   0.000                                  2.55
100/020/001  uudd   0.003                                  2.56
101/010/002  uddu   0.015                                  2.56
101/011/002  uddu   0.018                                  2.56
110/020/001  uddu   0.021                                  2.56
200/010/001  uddu   0.022                                  2.56
101/010/002  uuud   0.028                                  2.56

The order that is called the lowest from here on, polymorph S2
ud in 100/010/001
It lies 0.007 meV a primitive cell above uddu in 100/020/001, and is taken because a near-tie goes to the earlier supercell in a fixed list, and to parallel spins.

Heisenberg fit, E = −Σ J s·s′ over pairs of unit spins within 10.75 Å, polymorph S2: 19 orders, rms energy 0.023 meV, rms miss of an order that is left out 0.011 meV
pair  distance (Å)  pairs a cell  J (meV)         error (meV)
O–O   6.72–6.72     1             -0.008          0.002
O–O   7.15–7.17     3             0.007           0.001
O–O   7.41–7.41     1             0.000           0.002
O–O   8.16–8.16     1             not determined
O–O   8.25–8.25     1             not determined
O–O   8.31–8.31     1             not determined
O–O   8.74–8.74     1             not determined
O–O   9.72–9.72     2             not determined
O–O   10.04–10.04   1             not determined

Our DFT code, HSE06, polymorph S2, the lowest order, run in supercell 100/010/001
Crystal: 52 atoms, lattice volume = 717.990 Å³
Magnetization: 0.0000 μB (214.0000 up, 214.0000 down)
Absolute magnetization: 4.1643 μB (∫|ρ↑−ρ↓|, with the PAW one-centre terms)
E sigma→0 (E₀):  -133836.141001 eV

Our DFT code, HSE06, polymorph S2, a rival (uu in 100/010/001), run in supercell 100/010/001
Crystal: 52 atoms, lattice volume = 717.990 Å³
Magnetization: 4.0000 μB (216.0000 up, 212.0000 down)
Absolute magnetization: 4.1681 μB (∫|ρ↑−ρ↓|, with the PAW one-centre terms)
E sigma→0 (E₀):  -133836.140999 eV

That rival above the lowest order, polymorph S2. It is the closest among the orders that fit one supercell with the lowest, kept their moments before the hybrid and differ from it in the fitted pairs' alignments. The hybrid's difference is rounded to a hundredth of a meV
functional  meV a primitive cell
r²SCAN      0.016
HSE06       0.000
other orders that lie below that rival in r²SCAN and weren't run in HSE06: 6, the nearest within 0.000 meV of the lowest

No Monte Carlo for polymorph S2, as the fit doesn't determine the couplings: the orders' rms energy is under a tenth of a meV
range of the orders' energies, a spin, over k_B (K): 0.381

The lowest order after its own relaxation in r²SCAN+D4, polymorph S2
state         atoms  volume (Å³ an atom)  space group  E (eV)         gap (eV)  moments (μB)
lowest order  52     13.808               P1           -134033.29013  2.558     O |m| 0.00 to 0.57



Our DFT code, the lowest of the runs with spin–orbit coupling, polymorph S2. Fully relativistic potentials give this energy a zero of its own
Magnetization: |M| = 0.0004 μB,  M = (-0.0000, -0.0003, -0.0002) μB
E sigma→0 (E₀):  -133817.566269 eV

Our DFT code, high-frequency dielectric tensor by linear response in HSE06, polymorph S2, and the hybrid's share of exact exchange
  3.697    0.116    0.109
  0.116    3.805    0.110
  0.109    0.110    3.688
3 / trace = 3 / 11.190 = 0.268
Our DFT code warned that the k-mesh looks too coarse for this response.

On the structure relaxed in r2SCAN+EpsX+D4, polymorph S2 (52 atoms, P1, 13.561 Å³ an atom). The gaps are between the points of a coarse k-mesh, and so are upper limits
method and order                E (eV)         gap (eV)  net moment (μB)  moments (μB)
r2SCAN+EpsX+D4, lowest order    -133974.68342  5.652     0.0              O |m| 0.00 to 0.57
r2SCAN+EpsX+D4, parallel spins  -133974.68342  5.639     4.0              O |m| 0.00 to 0.57
HSE06+D4, lowest order          -133843.61694  4.309     0.0              O |m| 0.00 to 0.55

The lowest order's own cell after that relaxation, and its moments over 0.3 μB, polymorph S2
a =   7.1222  -0.0035   0.0078  (Å; length 7.122)
b =   1.6773   9.5167   0.0027  (Å; length 9.663)
c =   1.1801   2.2047  10.4046  (Å; length 10.701)
element  fractional position   moment (μB)
O        0.7842 0.4257 0.1567  +0.57
O        0.8158 0.5194 0.2021  +0.56
O        0.4127 0.0592 0.6999  -0.56
O        0.4415 0.9743 0.6331  -0.57

### Limits

An order is the lowest only among the collinear ones that were tried, and on the one state of the open shells that they started from. Any temperature is for classical spins with fitted couplings. For an open f shell that isn't half filled, those leave out the shell's large anisotropy, and the temperature is no prediction.

## Charges and bonding of Ta4Se3O19 in polymorph S2

It is one ordered structure, in space group P1.

Bader's analysis divides space at the surfaces across which the electron density has no gradient, so that each nucleus has a basin. The basins were found in the density of all electrons, rebuilt from the projector-augmented waves, with the weights of Yu and Trinkle in critic2. The smooth valence density was then added up in them, since a grid can't resolve the cusps at the nuclei.

The cell has 52 atoms, and these vectors in Å, which fix the axes x, y and z and all fractional coordinates: a₁ = (7.1538, 0.0056, 0.0078); a₂ = (1.6968, 9.5594, 0.0084); a₃ = (1.1880, 2.2218, 10.4510). The density is that of r²SCAN+rVV10 in VASP at 600 eV, on a 3×2×2 mesh of k-points, and is tabulated on a grid of 108×144×160 points. No Hubbard U is added. The spins are in the lowest collinear order that was found for a cell of 52 atoms, with opposed sublattices.

```
       N       E                     dE             d eps       ncg     rms          rms(c)
DAV:   1     0.492483812635E+04    0.49248E+04   -0.21510E+05  7424   0.182E+03
DAV:   2    -0.317723954178E+03   -0.52426E+04   -0.48993E+04 11952   0.934E+02
DAV:   3    -0.985105917711E+03   -0.66738E+03   -0.65772E+03 10904   0.302E+02
DAV:   4    -0.101967927946E+04   -0.34573E+02   -0.34327E+02 11056   0.724E+01
DAV:   5    -0.102097843489E+04   -0.12992E+01   -0.12922E+01 11784   0.142E+01
DAV:   6    -0.102104327706E+04   -0.64842E-01   -0.64542E-01 10992   0.307E+00    0.862E+01
DAV:   7    -0.830122681100E+03    0.19092E+03   -0.48549E+01 10360   0.229E+01    0.717E+01
DAV:   8    -0.811749505801E+03    0.18373E+02   -0.18758E+02 10880   0.471E+01    0.580E+01
DAV:   9    -0.833591183457E+03   -0.21842E+02   -0.16375E+02 11104   0.531E+01    0.314E+01
DAV:  10    -0.809844720996E+03    0.23746E+02   -0.67490E+01 11072   0.338E+01    0.122E+01
DAV:  11    -0.810802998606E+03   -0.95828E+00   -0.76195E+00 10664   0.920E+00    0.741E+00
DAV:  12    -0.810956827636E+03   -0.15383E+00   -0.13552E+00 12568   0.469E+00    0.738E+00
DAV:  13    -0.810972135153E+03   -0.15308E-01   -0.95659E-02 11248   0.121E+00    0.736E+00
DAV:  14    -0.810935806002E+03    0.36329E-01   -0.33145E-02 11808   0.106E+00    0.521E+00
DAV:  15    -0.810868949409E+03    0.66857E-01   -0.94323E-02 10760   0.119E+00    0.203E+00
DAV:  16    -0.810855765575E+03    0.13184E-01   -0.23950E-02 11392   0.691E-01    0.213E+00
DAV:  17    -0.810850027088E+03    0.57385E-02   -0.89725E-03 10880   0.355E-01    0.151E+00
DAV:  18    -0.810848615186E+03    0.14119E-02   -0.26673E-03 11256   0.203E-01    0.553E-01
DAV:  19    -0.810848145185E+03    0.47000E-03   -0.10651E-03 11088   0.148E-01    0.149E-01
DAV:  20    -0.810848094010E+03    0.51175E-04   -0.17482E-04 10312   0.521E-02    0.170E-01
DAV:  21    -0.810848073123E+03    0.20887E-04   -0.56996E-05  6464   0.384E-02    0.147E-01
DAV:  22    -0.810848080247E+03   -0.71241E-05   -0.56273E-05  6384   0.240E-02
   1 F= -.81084808E+03 E0= -.81084808E+03  d E =-.200331E-22  mag=     0.0000
```

This is critic2's table, with the atoms in order of atomic number. Volumes are in bohr³, each of 0.14818 Å³. The last column has the valence electrons in each basin, and the columns cp, ncp and mult, which label the sites, aren't used. Nor are Pop and Lap, the sums of the whole density and its Laplacian, which the cusps spoil.

```
* Integrated atomic properties
# Integrable properties 1 to 4
# Id   cp   ncp   Name  Z   mult     Volume            Pop             Lap          electrons
  1    1    1      O    8   --   1.12061424E+02  9.06417010E+00 -1.37638283E+00  7.07001877E+00
  2    2    2      O    8   --   9.74791077E+01  9.17509554E+00 -1.85851048E-01  7.15687162E+00
  3    3    3      O    8   --   8.41801848E+01  9.23617649E+00  3.47830301E-01  7.14712567E+00
  4    4    4      O    8   --   9.24765923E+01  9.09527759E+00 -8.88667253E-02  7.08947615E+00
  5    5    5      O    8   --   9.68557628E+01  9.18291284E+00 -1.21489293E+00  7.16918848E+00
  6    6    6      O    8   --   1.02290665E+02  9.11146153E+00 -6.05372264E-01  7.11824868E+00
  7    7    7      O    8   --   9.46821299E+01  9.14531462E+00 -3.72459115E-02  7.15647014E+00
  8    8    8      O    8   --   9.36230014E+01  9.16506962E+00 -2.01909983E-01  7.14369402E+00
  9    9    9      O    8   --   1.01849003E+02  9.14771115E+00 -7.46418309E-01  7.12453006E+00
  10   10   10     O    8   --   1.00971645E+02  9.10860903E+00 -1.35229905E-01  7.12784257E+00
  11   11   11     O    8   --   9.72490028E+01  9.09294486E+00 -6.39538908E-01  7.09764523E+00
  12   12   12     O    8   --   9.35219184E+01  7.97274761E+00  1.57407188E+00  6.00004513E+00
  13   13   13     O    8   --   1.00180441E+02  9.11147475E+00  1.50890766E+00  7.11990889E+00
  14   14   14     O    8   --   1.06960985E+02  9.05081176E+00  9.08752542E-01  7.05745616E+00
  15   15   15     O    8   --   9.56888080E+01  9.13979037E+00  4.56531146E+00  7.12991300E+00
  16   16   16     O    8   --   9.15715748E+01  8.00222151E+00  2.75028043E-01  6.03372207E+00
  17   17   17     O    8   --   1.09727034E+02  9.14566003E+00 -2.44459392E+00  7.13868127E+00
  18   18   18     O    8   --   1.07062144E+02  9.15095673E+00 -1.62195231E-01  7.15637710E+00
  19   19   19     O    8   --   9.97650151E+01  9.13177276E+00 -4.42098807E-01  7.14178498E+00
  20   20   20     O    8   --   1.16217520E+02  9.06394401E+00 -1.50103835E-01  7.08034434E+00
  21   21   21     O    8   --   9.77725685E+01  9.14583855E+00  6.17872444E-02  7.16341475E+00
  22   22   22     O    8   --   8.94525148E+01  9.14479678E+00 -1.02525885E+00  7.12520894E+00
  23   23   23     O    8   --   9.67487128E+01  9.12334573E+00  1.66122881E-01  7.11213068E+00
  24   24   24     O    8   --   9.36284368E+01  9.09426955E+00 -2.72178360E-01  7.12565487E+00
  25   25   25     O    8   --   1.10180940E+02  9.29660812E+00 -5.36230243E+00  7.09870732E+00
  26   26   26     O    8   --   1.02279705E+02  9.14884864E+00  4.70844365E-01  7.11144891E+00
  27   27   27     O    8   --   9.61981754E+01  9.10583606E+00  1.44518963E+00  7.11198120E+00
  28   28   28     O    8   --   9.61114272E+01  9.14735839E+00  5.07615571E-01  7.15752037E+00
  29   29   29     O    8   --   1.00797184E+02  9.12329213E+00  3.75857502E-01  7.13029094E+00
  30   30   30     O    8   --   1.01141468E+02  9.07845835E+00  5.93697357E-01  7.09402174E+00
  31   31   31     O    8   --   9.89593959E+01  7.98089858E+00 -8.74056557E-02  6.01806943E+00
  32   32   32     O    8   --   1.00363073E+02  9.12353503E+00  5.10962042E-01  7.10414103E+00
  33   33   33     O    8   --   1.08896344E+02  9.09481956E+00 -1.07144637E-01  7.05605924E+00
  34   34   34     O    8   --   9.33374573E+01  9.21170443E+00  2.74202746E-01  7.09784485E+00
  35   35   35     O    8   --   9.35913430E+01  7.96246812E+00 -6.66610285E-02  6.00499497E+00
  36   36   36     O    8   --   1.05499300E+02  9.12021478E+00  3.46679593E-01  7.13823102E+00
  37   37   37     O    8   --   1.12264231E+02  9.15433717E+00 -3.44609430E+00  7.13770683E+00
  38   38   38     O    8   --   9.96335246E+01  9.14366146E+00 -3.60932054E-01  7.15541726E+00
  39   39   39     Se   34  --   9.72453137E+01  3.05818992E+01  5.00488091E-01  3.92083531E+00
  40   40   40     Se   34  --   1.01866322E+02  3.03136130E+01 -3.37787425E-01  3.93456593E+00
  41   41   41     Se   34  --   5.43724173E+01  3.00847210E+01 -2.96621604E-01  3.05470070E+00
  42   42   42     Se   34  --   9.61706299E+01  3.12621124E+01 -1.02177664E+00  3.91980452E+00
  43   43   43     Se   34  --   1.08914631E+02  3.46561701E+01 -4.49422043E-01  3.86828651E+00
  44   44   44     Se   34  --   5.42575422E+01  2.95430539E+01 -3.02906017E-01  3.08754451E+00
  45   45   45     Ta   73  --   6.54191165E+01  6.60417654E+01 -7.76227662E-02  1.00043604E+01
  46   46   46     Ta   73  --   6.42609746E+01  7.01253502E+01  6.34638071E-01  9.99059539E+00
  47   47   47     Ta   73  --   6.36999769E+01  1.10613111E+02  6.09397929E+00  9.98429404E+00
  48   48   48     Ta   73  --   6.54376063E+01  6.56218441E+01 -1.60193640E-02  1.00260445E+01
  49   49   49     Ta   73  --   6.62880434E+01  6.52106716E+01 -2.53594974E-01  1.00094902E+01
  50   50   50     Ta   73  --   6.53955335E+01  6.80434827E+01  7.77752760E-01  1.00075758E+01
  51   51   51     Ta   73  --   6.35214725E+01  6.93810440E+01  9.89955077E-01  1.00022700E+01
  52   52   52     Ta   73  --   6.29679613E+01  6.99389650E+01 -1.01524536E+00  9.98744181E+00
------------------------------------------------------------------------------------------------
  Sum                            4.82108730E+03  1.11391222E+03 -1.57451829E-11  3.67999998E+02
```

critic2 took 10.6 s, reading the grids included, with 16 threads (AMD EPYC).

The basins hold 368.000 of the cell's 368 valence electrons, and fill 714.41 of its 714.41 Å³. An atom's charge is the valence count that the calculation gives it, less the electrons N in its basin. Its radius is that of a sphere of the basin's volume.

The moments are sums of VASP's spin density in soft-edged spheres round the atoms, as large as can be without overlapping (radii O 0.55 Å). They miss the spin between the spheres, so they can lie below VASP's projected moments.

| Site | Atoms | Fractional position | Valence | N | Charge (e) | Volume (Å³) | Radius (Å) | Moment in a sphere (μB) |
| --- | --- | --- | --- | --- | --- | --- | --- | --- |
| Ta1 | 1 | 0.178 0.413 0.727 | 13 | 10.004 | +2.996 | 9.69 | 1.32 | 0.00 |
| Ta2 | 1 | 0.013 0.103 0.981 | 13 | 9.991 | +3.009 | 9.52 | 1.31 | 0.00 |
| Ta3 | 1 | 0.733 0.674 0.750 | 13 | 9.984 | +3.016 | 9.44 | 1.31 | 0.00 |
| Ta4 | 1 | 0.397 0.795 0.010 | 13 | 10.026 | +2.974 | 9.70 | 1.32 | 0.00 |
| Ta5 | 1 | 0.671 0.905 0.226 | 13 | 10.009 | +2.991 | 9.82 | 1.33 | 0.00 |
| Ta6 | 1 | 0.532 0.591 0.480 | 13 | 10.008 | +2.992 | 9.69 | 1.32 | 0.00 |
| Ta7 | 1 | 0.223 0.166 0.259 | 13 | 10.002 | +2.998 | 9.41 | 1.31 | 0.00 |
| Ta8 | 1 | 0.910 0.276 0.530 | 13 | 9.987 | +3.013 | 9.33 | 1.31 | 0.00 |
| Se1 | 1 | 0.079 0.583 0.973 | 6 | 3.921 | +2.079 | 14.41 | 1.51 | 0.00 |
| Se2 | 1 | 0.302 0.510 0.234 | 6 | 3.935 | +2.065 | 15.09 | 1.53 | 0.00 |
| Se3 | 1 | 0.631 0.318 0.835 | 6 | 3.055 | +2.945 | 8.06 | 1.24 | 0.00 |
| Se4 | 1 | 0.614 0.180 0.367 | 6 | 3.920 | +2.080 | 14.25 | 1.50 | 0.00 |
| Se5 | 1 | 0.020 0.930 0.730 | 6 | 3.868 | +2.132 | 16.14 | 1.57 | 0.00 |
| Se6 | 1 | 0.128 0.817 0.335 | 6 | 3.087 | +2.913 | 8.04 | 1.24 | 0.00 |
| O1 | 1 | 0.722 0.220 0.967 | 6 | 7.070 | -1.070 | 16.61 | 1.58 | 0.00 |
| O2 | 1 | 0.387 0.480 0.615 | 6 | 7.157 | -1.157 | 14.44 | 1.51 | 0.00 |
| O3 | 1 | 0.252 0.799 0.201 | 6 | 7.147 | -1.147 | 12.47 | 1.44 | 0.00 |
| O4 | 1 | 0.433 0.586 0.100 | 6 | 7.090 | -1.090 | 13.70 | 1.48 | 0.00 |
| O5 | 1 | 0.067 0.271 0.854 | 6 | 7.169 | -1.169 | 14.35 | 1.51 | 0.00 |
| O6 | 1 | 0.320 0.349 0.186 | 6 | 7.118 | -1.118 | 15.16 | 1.54 | 0.00 |
| O7 | 1 | 0.574 0.747 0.340 | 6 | 7.157 | -1.157 | 14.03 | 1.50 | 0.00 |
| O8 | 1 | 0.138 0.745 0.973 | 6 | 7.144 | -1.144 | 13.87 | 1.49 | 0.00 |
| O9 | 1 | 0.517 0.762 0.856 | 6 | 7.125 | -1.125 | 15.09 | 1.53 | 0.00 |
| O10 | 1 | 0.763 0.466 0.478 | 6 | 7.128 | -1.128 | 14.96 | 1.53 | 0.00 |
| O11 | 1 | 0.622 0.488 0.840 | 6 | 7.098 | -1.098 | 14.41 | 1.51 | 0.00 |
| O12 | 1 | 0.785 0.426 0.159 | 6 | 6.000 | 0.000 | 13.86 | 1.49 | +0.58 |
| O13 | 1 | 0.217 0.544 0.843 | 6 | 7.120 | -1.120 | 14.85 | 1.52 | 0.00 |
| O14 | 1 | 0.415 0.282 0.836 | 6 | 7.058 | -1.058 | 15.85 | 1.56 | 0.00 |
| O15 | 1 | 0.860 0.642 0.918 | 6 | 7.130 | -1.130 | 14.18 | 1.50 | 0.00 |
| O16 | 1 | 0.820 0.522 0.203 | 6 | 6.034 | -0.034 | 13.57 | 1.48 | +0.56 |
| O17 | 1 | 0.603 0.836 0.082 | 6 | 7.139 | -1.139 | 16.26 | 1.57 | 0.00 |
| O18 | 1 | 0.087 0.185 0.113 | 6 | 7.156 | -1.156 | 15.86 | 1.56 | 0.00 |
| O19 | 1 | 0.953 0.553 0.696 | 6 | 7.142 | -1.142 | 14.78 | 1.52 | 0.00 |
| O20 | 1 | 0.228 0.705 0.457 | 6 | 7.080 | -1.080 | 17.22 | 1.60 | 0.00 |
| O21 | 1 | 0.875 0.985 0.117 | 6 | 7.163 | -1.163 | 14.49 | 1.51 | 0.00 |
| O22 | 1 | 0.759 0.279 0.709 | 6 | 7.125 | -1.125 | 13.26 | 1.47 | 0.00 |
| O23 | 1 | 0.014 0.071 0.606 | 6 | 7.112 | -1.112 | 14.34 | 1.51 | 0.00 |
| O24 | 1 | 0.457 0.476 0.348 | 6 | 7.126 | -1.126 | 13.87 | 1.49 | 0.00 |
| O25 | 1 | 0.834 0.854 0.694 | 6 | 7.099 | -1.099 | 16.33 | 1.57 | 0.00 |
| O26 | 1 | 0.915 0.009 0.850 | 6 | 7.111 | -1.111 | 15.16 | 1.54 | 0.00 |
| O27 | 1 | 0.674 0.192 0.511 | 6 | 7.112 | -1.112 | 14.26 | 1.50 | 0.00 |
| O28 | 1 | 0.015 0.257 0.365 | 6 | 7.157 | -1.157 | 14.24 | 1.50 | 0.00 |
| O29 | 1 | 0.251 0.984 0.966 | 6 | 7.130 | -1.130 | 14.94 | 1.53 | 0.00 |
| O30 | 1 | 0.116 0.982 0.356 | 6 | 7.094 | -1.094 | 14.99 | 1.53 | 0.00 |
| O31 | 1 | 0.412 0.060 0.702 | 6 | 6.018 | -0.018 | 14.66 | 1.52 | -0.57 |
| O32 | 1 | 0.703 0.004 0.368 | 6 | 7.104 | -1.104 | 14.87 | 1.53 | 0.00 |
| O33 | 1 | 0.918 0.772 0.329 | 6 | 7.056 | -1.056 | 16.14 | 1.57 | 0.00 |
| O34 | 1 | 0.379 0.166 0.407 | 6 | 7.098 | -1.098 | 13.83 | 1.49 | 0.00 |
| O35 | 1 | 0.440 0.975 0.633 | 6 | 6.005 | -0.005 | 13.87 | 1.49 | -0.58 |
| O36 | 1 | 0.115 0.333 0.590 | 6 | 7.138 | -1.138 | 15.63 | 1.55 | 0.00 |
| O37 | 1 | 0.601 0.687 0.603 | 6 | 7.138 | -1.138 | 16.64 | 1.58 | 0.00 |
| O38 | 1 | 0.448 0.048 0.203 | 6 | 7.155 | -1.155 | 14.76 | 1.52 | 0.00 |

For an error bar the charges were found again in r²SCAN with lighter settings: 500 eV, a 2×1×1 mesh, a grid of 90×120×128 points and no rVV10.

```
* Integrated atomic properties
# Integrable properties 1 to 4
# Id   cp   ncp   Name  Z   mult     Volume            Pop             Lap          electrons
  1    1    1      O    8   --   1.11871247E+02  9.09902243E+00 -8.93974119E-01  7.06762598E+00
  2    2    2      O    8   --   9.72623454E+01  9.11414149E+00  9.02020611E-02  7.15416471E+00
  3    3    3      O    8   --   8.39095651E+01  9.11134502E+00  2.07478844E-01  7.14085404E+00
  4    4    4      O    8   --   9.24180001E+01  9.17626743E+00  4.46886694E-02  7.08896011E+00
  5    5    5      O    8   --   9.67221467E+01  9.14657192E+00  1.63507770E+00  7.16696338E+00
  6    6    6      O    8   --   1.02416123E+02  9.24995080E+00  1.33825260E+00  7.11712772E+00
  7    7    7      O    8   --   9.45412827E+01  9.07658713E+00 -6.29594486E-01  7.15422440E+00
  8    8    8      O    8   --   9.36993362E+01  9.05686895E+00  6.66822129E-01  7.14359464E+00
  9    9    9      O    8   --   1.01509237E+02  9.03343393E+00 -2.41039511E+00  7.12157238E+00
  10   10   10     O    8   --   1.00892997E+02  9.17022665E+00 -9.22787862E-01  7.12610893E+00
  11   11   11     O    8   --   9.74728609E+01  9.05089400E+00  6.51272774E+00  7.09726223E+00
  12   12   12     O    8   --   9.35747334E+01  7.98210922E+00  6.16727963E-01  6.00087163E+00
  13   13   13     O    8   --   1.00187346E+02  9.11274376E+00  3.68093899E+00  7.11851977E+00
  14   14   14     O    8   --   1.06925477E+02  9.12496578E+00  2.53105475E+00  7.05702021E+00
  15   15   15     O    8   --   9.56213619E+01  9.08343698E+00  5.23092828E+00  7.12892103E+00
  16   16   16     O    8   --   9.15803942E+01  8.03479017E+00  5.52371029E-01  6.03147654E+00
  17   17   17     O    8   --   1.09756377E+02  9.07882804E+00 -1.69435336E+00  7.13696317E+00
  18   18   18     O    8   --   1.06780617E+02  9.12475027E+00  8.69049961E-03  7.15343782E+00
  19   19   19     O    8   --   9.97580710E+01  9.15515143E+00 -4.75895809E-01  7.14010399E+00
  20   20   20     O    8   --   1.16002883E+02  8.99008038E+00  9.31911396E-01  7.07697299E+00
  21   21   21     O    8   --   9.74933833E+01  9.26331173E+00  3.22877863E-02  7.16125739E+00
  22   22   22     O    8   --   8.91755084E+01  9.06842411E+00 -2.47800827E+00  7.12085775E+00
  23   23   23     O    8   --   9.65832160E+01  9.03457126E+00  1.73419911E+00  7.11032088E+00
  24   24   24     O    8   --   9.34723374E+01  9.10098536E+00 -4.22256276E-01  7.12372071E+00
  25   25   25     O    8   --   1.10116613E+02  9.10943448E+00  4.94772765E+00  7.09800317E+00
  26   26   26     O    8   --   1.02022356E+02  9.14323717E+00 -2.98434705E-01  7.10899687E+00
  27   27   27     O    8   --   9.61379725E+01  9.09599333E+00 -1.76556914E+00  7.11058667E+00
  28   28   28     O    8   --   9.59718375E+01  9.14798087E+00 -2.95526075E+00  7.15565409E+00
  29   29   29     O    8   --   1.00861975E+02  9.09403731E+00 -5.35136712E-02  7.12857886E+00
  30   30   30     O    8   --   1.01214730E+02  9.03517187E+00  2.40418876E+00  7.09229604E+00
  31   31   31     O    8   --   9.91086547E+01  8.13029811E+00 -4.96716766E-02  6.01688271E+00
  32   32   32     O    8   --   1.00354879E+02  9.07399399E+00  4.04532745E-01  7.10306840E+00
  33   33   33     O    8   --   1.08913299E+02  9.02882613E+00  1.96101567E-01  7.05467165E+00
  34   34   34     O    8   --   9.32493435E+01  9.37527963E+00 -4.30479260E+00  7.09733475E+00
  35   35   35     O    8   --   9.35759126E+01  8.03479256E+00  3.16750760E-01  6.00592907E+00
  36   36   36     O    8   --   1.05455973E+02  9.10157217E+00  4.34706428E+00  7.13621922E+00
  37   37   37     O    8   --   1.12026682E+02  9.13928574E+00  9.17323043E-01  7.13506399E+00
  38   38   38     O    8   --   9.97122769E+01  9.20871625E+00 -9.86511205E-01  7.15352737E+00
  39   39   39     Se   34  --   9.71257813E+01  3.06465066E+01 -4.88002007E-01  3.92458557E+00
  40   40   40     Se   34  --   1.02060065E+02  3.40588986E+01 -6.98644784E-01  3.93937425E+00
  41   41   41     Se   34  --   5.45675243E+01  3.43177089E+01 -7.77749272E+00  3.06317820E+00
  42   42   42     Se   34  --   9.62895282E+01  3.06229475E+01 -1.11243209E+00  3.92319434E+00
  43   43   43     Se   34  --   1.09100427E+02  3.02291931E+01 -1.88570937E-01  3.87168251E+00
  44   44   44     Se   34  --   5.44870029E+01  2.97258255E+01 -2.23712360E+00  3.09595103E+00
  45   45   45     Ta   73  --   6.56185732E+01  6.97328917E+01 -2.34202435E+00  1.00077931E+01
  46   46   46     Ta   73  --   6.45095919E+01  6.51166325E+01  3.39969019E-02  9.99485248E+00
  47   47   47     Ta   73  --   6.39549298E+01  1.01894821E+02 -9.30006168E+00  9.98830928E+00
  48   48   48     Ta   73  --   6.55990852E+01  6.46616563E+01  1.10999506E-01  1.00302867E+01
  49   49   49     Ta   73  --   6.64868289E+01  6.53598588E+01 -6.12878687E-01  1.00132903E+01
  50   50   50     Ta   73  --   6.56324001E+01  6.69856833E+01  2.40832411E-01  1.00126118E+01
  51   51   51     Ta   73  --   6.38164026E+01  9.66780413E+01  2.50684957E+00  1.00074375E+01
  52   52   52     Ta   73  --   6.31714958E+01  8.11385469E+01  2.76437156E+00  9.99147730E+00
  53    --   --    ??   --  --   8.64207743E-02  1.02668976E-04 -7.67238379E-02  1.02559942E-04
  54    --   --    ??   --  --   2.31893247E-01  1.55994910E-04  1.69875437E-01  1.55444452E-04
------------------------------------------------------------------------------------------------
  Sum                            4.82108730E+03  1.14332755E+03  2.53909671E-11  3.67999998E+02
```

critic2 took 5.9 s, reading the grids included, with 16 threads (AMD EPYC).

Then they were found with those settings in the hybrid HSE06.

```
       N       E                     dE             d eps       ncg     rms          rms(c)
DAV:   1    -0.514749357505E+03   -0.51475E+03   -0.10467E+01  1848   0.117E+01    0.211E+02
DAV:   2    -0.514926971165E+03   -0.17761E+00   -0.16534E+00  2960   0.438E+00    0.313E+02
DAV:   3    -0.514897137968E+03    0.29833E-01   -0.78515E-02  2584   0.101E+00    0.262E+02
DAV:   4    -0.514887512044E+03    0.96259E-02   -0.34801E-02  2152   0.491E-01    0.209E+02
DAV:   5    -0.514888453589E+03   -0.94154E-03   -0.13901E-02  2120   0.341E-01    0.167E+02
DAV:   6    -0.514890394549E+03   -0.19410E-02   -0.45567E-03  1488   0.245E-01    0.132E+02
DAV:   7    -0.514892255830E+03   -0.18613E-02   -0.31792E-03  1272   0.202E-01    0.104E+02
DAV:   8    -0.514893792517E+03   -0.15367E-02   -0.20928E-03  1216   0.178E-01    0.838E+01
DAV:   9    -0.514894902508E+03   -0.11100E-02   -0.11143E-03  1040   0.149E-01    0.664E+01
DAV:  10    -0.514895654823E+03   -0.75231E-03   -0.77649E-04   928   0.164E-01    0.519E+01
DAV:  11    -0.514896181048E+03   -0.52623E-03   -0.96484E-04   960   0.150E-01    0.422E+01
DAV:  12    -0.514896567989E+03   -0.38694E-03   -0.75528E-04   960   0.140E-01    0.347E+01
DAV:  13    -0.514896834861E+03   -0.26687E-03   -0.41834E-04   928   0.119E-01    0.278E+01
DAV:  14    -0.514897020340E+03   -0.18548E-03   -0.36747E-04   928   0.115E-01
   1 F= -.51489702E+03 E0= -.51489702E+03  d E =-.340087E-13  mag=    -0.0000
```

```
* Integrated atomic properties
# Integrable properties 1 to 4
# Id   cp   ncp   Name  Z   mult     Volume            Pop             Lap          electrons
  1    1    1      O    8   --   1.12047673E+02  9.10986250E+00 -9.34646917E-01  7.07831737E+00
  2    2    2      O    8   --   9.74628913E+01  9.13546743E+00  5.19778829E-02  7.17533151E+00
  3    3    3      O    8   --   8.40348791E+01  9.12469693E+00  7.59893924E-02  7.15384121E+00
  4    4    4      O    8   --   9.26365287E+01  9.19478165E+00  5.88891853E-02  7.10721194E+00
  5    5    5      O    8   --   9.70157980E+01  9.16798661E+00  1.71871789E+00  7.18825676E+00
  6    6    6      O    8   --   1.02797226E+02  9.26894394E+00  1.66509025E+00  7.13590936E+00
  7    7    7      O    8   --   9.47502279E+01  9.09784422E+00 -7.63197407E-01  7.17528747E+00
  8    8    8      O    8   --   9.39711600E+01  9.07510522E+00  7.11958622E-01  7.16147817E+00
  9    9    9      O    8   --   1.01698715E+02  9.05400770E+00 -2.99284320E+00  7.14204108E+00
  10   10   10     O    8   --   1.01135187E+02  9.19119037E+00 -9.54503612E-01  7.14700969E+00
  11   11   11     O    8   --   9.75496336E+01  9.06276526E+00  6.33566606E+00  7.10880416E+00
  12   12   12     O    8   --   9.36924113E+01  7.98032390E+00  6.22045979E-01  5.99937600E+00
  13   13   13     O    8   --   1.00476974E+02  9.13043526E+00  4.19445222E+00  7.13592191E+00
  14   14   14     O    8   --   1.07083274E+02  9.13549480E+00  2.64720968E+00  7.06741145E+00
  15   15   15     O    8   --   9.58471360E+01  9.10096388E+00  5.40983580E+00  7.14610877E+00
  16   16   16     O    8   --   9.17179559E+01  8.03377302E+00  4.26071836E-01  6.03076934E+00
  17   17   17     O    8   --   1.10051971E+02  9.09970334E+00 -1.65326298E+00  7.15775260E+00
  18   18   18     O    8   --   1.07038426E+02  9.14533688E+00 -4.11873276E-02  7.17396566E+00
  19   19   19     O    8   --   9.99543044E+01  9.17530360E+00 -5.46963596E-01  7.16015446E+00
  20   20   20     O    8   --   1.16264178E+02  9.00047954E+00  7.78058142E-01  7.08722217E+00
  21   21   21     O    8   --   9.77096182E+01  9.28453783E+00  2.72394663E-02  7.18237676E+00
  22   22   22     O    8   --   8.92325816E+01  9.08032920E+00 -2.36398896E+00  7.13238733E+00
  23   23   23     O    8   --   9.67876461E+01  9.05295148E+00  1.88530915E+00  7.12832621E+00
  24   24   24     O    8   --   9.37716322E+01  9.12013174E+00 -4.38957677E-01  7.14255371E+00
  25   25   25     O    8   --   1.10498203E+02  9.12939488E+00  4.64662890E+00  7.11768934E+00
  26   26   26     O    8   --   1.02404275E+02  9.16213125E+00 -9.81429335E-02  7.12759840E+00
  27   27   27     O    8   --   9.63484124E+01  9.11336688E+00 -1.68516655E+00  7.12759027E+00
  28   28   28     O    8   --   9.62461054E+01  9.16905189E+00 -2.73328468E+00  7.17660511E+00
  29   29   29     O    8   --   1.01090757E+02  9.11510564E+00 -8.47823292E-02  7.14954255E+00
  30   30   30     O    8   --   1.01335050E+02  9.04684623E+00  2.10596498E+00  7.10368176E+00
  31   31   31     O    8   --   9.93380869E+01  8.12928021E+00  2.38121446E-02  6.01607823E+00
  32   32   32     O    8   --   1.00644643E+02  9.09336877E+00  3.61388187E-01  7.12202581E+00
  33   33   33     O    8   --   1.09076515E+02  9.03955099E+00  2.51882112E-01  7.06525779E+00
  34   34   34     O    8   --   9.34220080E+01  9.39421412E+00 -4.01384414E+00  7.11601114E+00
  35   35   35     O    8   --   9.37292754E+01  8.03465273E+00  4.04822903E-01  6.00590822E+00
  36   36   36     O    8   --   1.05761054E+02  9.12219509E+00  4.27709237E+00  7.15676184E+00
  37   37   37     O    8   --   1.12267248E+02  9.15971543E+00  8.93858085E-01  7.15544695E+00
  38   38   38     O    8   --   9.99179343E+01  9.22890481E+00 -1.12413741E+00  7.17359028E+00
  39   39   39     Se   34  --   9.61496796E+01  3.06094402E+01 -4.01815322E-01  3.88841154E+00
  40   40   40     Se   34  --   1.01261123E+02  3.40201247E+01 -7.91972577E-01  3.90162150E+00
  41   41   41     Se   34  --   5.37971740E+01  3.42862901E+01 -7.93956252E+00  3.03254091E+00
  42   42   42     Se   34  --   9.54802836E+01  3.05861110E+01 -1.43088467E+00  3.88723556E+00
  43   43   43     Se   34  --   1.08151609E+02  3.01889976E+01 -1.27965377E-01  3.83257892E+00
  44   44   44     Se   34  --   5.37467903E+01  2.96944545E+01 -2.19826983E+00  3.06525938E+00
  45   45   45     Ta   73  --   6.51513926E+01  6.96848160E+01 -2.23066154E+00  9.95968294E+00
  46   46   46     Ta   73  --   6.41067490E+01  6.50683456E+01  1.22200333E-01  9.94657453E+00
  47   47   47     Ta   73  --   6.35578824E+01  1.01845941E+02 -8.83529174E+00  9.93948415E+00
  48   48   48     Ta   73  --   6.51499778E+01  6.46138566E+01  6.80119612E-02  9.98250452E+00
  49   49   49     Ta   73  --   6.59739653E+01  6.53110303E+01 -5.83115189E-01  9.96450176E+00
  50   50   50     Ta   73  --   6.52080013E+01  6.69377969E+01  3.12288895E-01  9.96469061E+00
  51   51   51     Ta   73  --   6.34261530E+01  9.66295115E+01  2.64627020E+00  9.95895490E+00
  52   52   52     Ta   73  --   6.27984904E+01  8.10913016E+01  2.49128213E+00  9.94411079E+00
  53    --   --    ??   --  --   9.62150599E-02  1.04932920E-04 -2.03041490E-01  1.05362612E-04
  54    --   --    ??   --  --   2.24214971E-01  1.36936003E-04 -4.25247510E-02  1.37447073E-04
------------------------------------------------------------------------------------------------
  Sum                            4.82108730E+03  1.14332845E+03  1.27860431E-11  3.67999998E+02
```

The error bar is the root of the sum of the squares of the two changes in each element's mean. It covers the settings and the choice between these two functionals, and not the choice of how to divide space.

| Element | First run (e) | Lighter settings (e) | HSE06 (e) | ± |
| --- | --- | --- | --- | --- |
| Ta | +2.998 | +2.994 | +3.042 | 0.048 |
| Se | +2.369 | +2.364 | +2.399 | 0.035 |
| O | -1.005 | -1.004 | -1.019 | 0.016 |

Hirshfeld's rule divides space otherwise. It shares the density at each point among the atoms in proportion to their free, neutral densities, and usually gives smaller charges. Here it was applied to the smooth valence density of the first run.

```
* Integrated atomic properties
# Integrable properties 1 to 4
# Id   cp   ncp   Name  Z   mult     Volume            Pop             Lap          electrons
  1    1    1      O    8   --   7.36660250E+01  8.23263733E+00 -2.03285409E+00  6.21859410E+00
  2    2    2      O    8   --   6.06212511E+01  8.34772005E+00 -2.20824122E+00  6.31625046E+00
  3    3    3      O    8   --   5.60156065E+01  8.33651402E+00 -2.27405413E+00  6.22617432E+00
  4    4    4      O    8   --   6.43815451E+01  8.26858981E+00 -2.09929549E+00  6.24414425E+00
  5    5    5      O    8   --   5.98887796E+01  8.35076567E+00 -2.21547960E+00  6.32453540E+00
  6    6    6      O    8   --   6.74397799E+01  8.26094390E+00 -2.17603020E+00  6.24859748E+00
  7    7    7      O    8   --   5.93518347E+01  8.32165819E+00 -2.18485464E+00  6.31933394E+00
  8    8    8      O    8   --   6.14655410E+01  8.30004067E+00 -2.19480949E+00  6.25979473E+00
  9    9    9      O    8   --   6.37152102E+01  8.33660925E+00 -2.12596140E+00  6.29955845E+00
  10   10   10     O    8   --   6.33897699E+01  8.28859683E+00 -2.16080777E+00  6.29402228E+00
  11   11   11     O    8   --   6.45558486E+01  8.22855091E+00 -2.12206885E+00  6.21209347E+00
  12   12   12     O    8   --   8.75252527E+01  7.93501463E+00 -2.41046249E-01  5.96211395E+00
  13   13   13     O    8   --   6.50486799E+01  8.25428786E+00 -2.14661554E+00  6.24327790E+00
  14   14   14     O    8   --   7.01022007E+01  8.22510258E+00 -1.99872095E+00  6.21111274E+00
  15   15   15     O    8   --   6.32826013E+01  8.28098595E+00 -2.15149143E+00  6.25153693E+00
  16   16   16     O    8   --   8.30863231E+01  7.93680768E+00 -3.45657337E-01  5.96804552E+00
  17   17   17     O    8   --   6.62106182E+01  8.32244927E+00 -2.14688477E+00  6.30206853E+00
  18   18   18     O    8   --   6.47750488E+01  8.31667964E+00 -2.17134973E+00  6.30865685E+00
  19   19   19     O    8   --   6.20191855E+01  8.30716871E+00 -2.17108013E+00  6.30364391E+00
  20   20   20     O    8   --   7.37028868E+01  8.23183850E+00 -2.04222989E+00  6.22880421E+00
  21   21   21     O    8   --   6.07889617E+01  8.31702790E+00 -2.20579723E+00  6.32177965E+00
  22   22   22     O    8   --   5.90857739E+01  8.25548525E+00 -2.20464351E+00  6.21405769E+00
  23   23   23     O    8   --   6.46546122E+01  8.27086454E+00 -2.14907360E+00  6.23926540E+00
  24   24   24     O    8   --   6.17795887E+01  8.23352020E+00 -2.17705721E+00  6.24624050E+00
  25   25   25     O    8   --   7.05920812E+01  8.45183648E+00 -2.14572702E+00  6.23497516E+00
  26   26   26     O    8   --   6.69820794E+01  8.29529380E+00 -2.13372226E+00  6.23867303E+00
  27   27   27     O    8   --   6.56494060E+01  8.25526709E+00 -2.06624467E+00  6.24153489E+00
  28   28   28     O    8   --   6.06063875E+01  8.31688650E+00 -2.18940051E+00  6.31389034E+00
  29   29   29     O    8   --   6.31383147E+01  8.30096065E+00 -2.16627757E+00  6.29433621E+00
  30   30   30     O    8   --   6.57814554E+01  8.21360723E+00 -2.13881747E+00  6.20839187E+00
  31   31   31     O    8   --   8.88180815E+01  7.92985077E+00 -2.68541228E-01  5.96695302E+00
  32   32   32     O    8   --   6.74627795E+01  8.28742885E+00 -2.09896401E+00  6.24899283E+00
  33   33   33     O    8   --   7.09962110E+01  8.27380895E+00 -2.00217660E+00  6.21470219E+00
  34   34   34     O    8   --   6.45094665E+01  8.38234920E+00 -2.08160894E+00  6.24967495E+00
  35   35   35     O    8   --   8.79559759E+01  7.91890544E+00 -2.46301703E-01  5.96130628E+00
  36   36   36     O    8   --   6.49440443E+01  8.29485734E+00 -2.13823346E+00  6.29889355E+00
  37   37   37     O    8   --   6.69633170E+01  8.32279766E+00 -2.15481017E+00  6.29264310E+00
  38   38   38     O    8   --   6.13629267E+01  8.30410233E+00 -2.23692622E+00  6.30281368E+00
  39   39   39     Se   34  --   1.48855091E+02  3.21240592E+01  3.49471032E+00  5.51350487E+00
  40   40   40     Se   34  --   1.47539396E+02  3.18260906E+01  3.46668447E+00  5.49535885E+00
  41   41   41     Se   34  --   1.33555153E+02  3.23332750E+01  4.68301241E+00  5.38003642E+00
  42   42   42     Se   34  --   1.43203387E+02  3.27931522E+01  3.54817568E+00  5.50276102E+00
  43   43   43     Se   34  --   1.65150544E+02  3.61778827E+01  3.54301321E+00  5.43856226E+00
  44   44   44     Se   34  --   1.29870959E+02  3.17830282E+01  4.61704103E+00  5.40344801E+00
  45   45   45     Ta   73  --   1.75779272E+02  6.83094609E+01  6.30828907E+00  1.23012420E+01
  46   46   46     Ta   73  --   1.74646935E+02  7.24065102E+01  6.36035072E+00  1.23004978E+01
  47   47   47     Ta   73  --   1.80075542E+02  1.12894544E+02  6.34792166E+00  1.22947270E+01
  48   48   48     Ta   73  --   1.76763520E+02  6.78830401E+01  6.31536814E+00  1.23168857E+01
  49   49   49     Ta   73  --   1.78723785E+02  6.74714538E+01  6.27755721E+00  1.22987071E+01
  50   50   50     Ta   73  --   1.80166169E+02  7.03035447E+01  6.29520145E+00  1.22974841E+01
  51   51   51     Ta   73  --   1.73609307E+02  7.16696800E+01  6.34019941E+00  1.23180970E+01
  52   52   52     Ta   73  --   1.70832789E+02  7.22286854E+01  6.41633149E+00  1.23072025E+01
------------------------------------------------------------------------------------------------
  Sum                            4.82108730E+03  1.11391222E+03  9.53628021E-09  3.67999998E+02
```

critic2 took 13.7 s, reading the grids included, with 16 threads (AMD EPYC).

| Element | Valence | Mean N | Hirshfeld charge (e) | Bader charge (e) |
| --- | --- | --- | --- | --- |
| Ta | 13 | 12.304 | +0.696 | +2.998 |
| Se | 6 | 5.456 | +0.544 | +2.369 |
| O | 6 | 6.232 | -0.232 | -1.005 |

The nominal charges are oxidation states that were assumed with the composition, and not calculated, so they need not be this structure's. Against them the mean Bader charges are Ta +3.00 for +5 (60%), Se +2.37 for +6 (39%) and O -1.01 for -2 (50%).

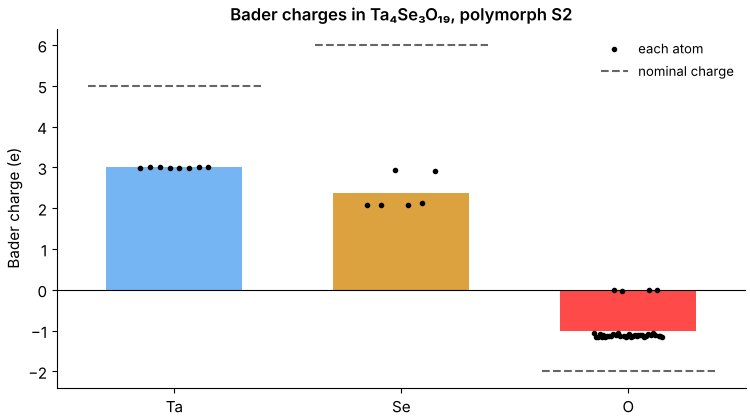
The Bader charge of each atom (dots) and each element's mean (bars), with the assumed nominal charges (dashed).

Neighbours are pairs with no third atom in the sphere that they span, and within 1.2 times either atom's nearest distance, with each distance scaled by the two covalent radii. A contact with under a fifth of the density of the densest one between the same elements is left out, as is one whose line dips twice. Along each pair's straight line the density of all electrons was interpolated, and its least value found. That lies close to the bond critical point of an unbent bond. It is low where closed shells touch, and higher where electrons are shared. Its place divides the distance into two radii.

| Pair | Distance (Å) | In the cell | Least density (e/Å³) | First radius (Å) | Second radius (Å) |
| --- | --- | --- | --- | --- | --- |
| O31–O35 | 1.208 | 1 | 3.740 | 0.60 | 0.60 |
| O12–O16 | 1.209 | 1 | 3.726 | 0.60 | 0.60 |
| Se6–O3 | 1.631 | 1 | 1.647 | 0.78 | 0.85 |
| Se3–O22 | 1.632 | 1 | 1.637 | 0.78 | 0.85 |
| Se3–O14 | 1.642 | 1 | 1.649 | 0.79 | 0.85 |
| Se6–O33 | 1.644 | 1 | 1.639 | 0.79 | 0.85 |
| Se6–O20 | 1.648 | 1 | 1.625 | 0.79 | 0.86 |
| Se3–O1 | 1.649 | 1 | 1.625 | 0.79 | 0.86 |
| Se3–O11 | 1.651 | 1 | 1.590 | 0.79 | 0.86 |
| Se6–O30 | 1.661 | 1 | 1.560 | 0.80 | 0.86 |
| Se2–O24 | 1.685 | 1 | 1.473 | 0.81 | 0.88 |
| Se5–O23 | 1.686 | 1 | 1.455 | 0.81 | 0.88 |
| Se4–O27 | 1.687 | 1 | 1.471 | 0.81 | 0.88 |
| Se5–O26 | 1.689 | 1 | 1.461 | 0.81 | 0.88 |
| Se1–O15 | 1.693 | 1 | 1.443 | 0.81 | 0.88 |
| Se1–O13 | 1.695 | 1 | 1.437 | 0.81 | 0.88 |
| Se1–O8 | 1.698 | 1 | 1.442 | 0.82 | 0.88 |
| Se4–O34 | 1.711 | 1 | 1.408 | 0.82 | 0.89 |
| Se4–O32 | 1.711 | 1 | 1.403 | 0.82 | 0.89 |
| Se2–O4 | 1.716 | 1 | 1.390 | 0.82 | 0.89 |
| Se2–O6 | 1.729 | 1 | 1.334 | 0.83 | 0.90 |
| Se5–O25 | 1.744 | 1 | 1.291 | 0.84 | 0.91 |
| Ta4–O9 | 1.848 | 1 | 1.233 | 0.98 | 0.87 |
| Ta6–O10 | 1.876 | 1 | 1.150 | 0.99 | 0.88 |
| Ta4–O17 | 1.880 | 1 | 1.144 | 1.00 | 0.88 |
| Ta8–O28 | 1.881 | 1 | 1.138 | 1.00 | 0.88 |
| Ta8–O36 | 1.884 | 1 | 1.130 | 1.00 | 0.89 |
| Ta7–O18 | 1.891 | 1 | 1.098 | 1.00 | 0.89 |
| Ta2–O29 | 1.895 | 1 | 1.098 | 1.00 | 0.89 |
| Ta3–O37 | 1.900 | 1 | 1.074 | 1.01 | 0.89 |
| Ta3–O19 | 1.910 | 1 | 1.049 | 1.01 | 0.90 |
| Ta6–O2 | 1.917 | 1 | 1.028 | 1.02 | 0.90 |
| Ta5–O7 | 1.919 | 1 | 1.028 | 1.02 | 0.90 |
| Ta6–O7 | 1.919 | 1 | 1.024 | 1.02 | 0.90 |
| Ta1–O19 | 1.921 | 1 | 1.038 | 1.02 | 0.90 |
| Ta5–O38 | 1.923 | 1 | 1.034 | 1.02 | 0.90 |
| Ta1–O5 | 1.924 | 1 | 1.015 | 1.02 | 0.90 |
| Ta5–O21 | 1.926 | 1 | 1.016 | 1.02 | 0.91 |
| Ta6–O37 | 1.926 | 1 | 1.015 | 1.02 | 0.91 |
| Ta1–O2 | 1.927 | 1 | 1.013 | 1.02 | 0.91 |
| Ta1–O36 | 1.930 | 1 | 1.007 | 1.02 | 0.91 |
| Ta7–O38 | 1.930 | 1 | 0.998 | 1.02 | 0.91 |
| Ta4–O29 | 1.932 | 1 | 0.999 | 1.02 | 0.91 |
| Ta2–O21 | 1.933 | 1 | 0.989 | 1.02 | 0.91 |
| Ta2–O18 | 1.943 | 1 | 0.970 | 1.03 | 0.91 |
| Ta2–O5 | 1.947 | 1 | 0.961 | 1.03 | 0.92 |
| Ta8–O10 | 1.947 | 1 | 0.955 | 1.03 | 0.92 |
| Ta3–O25 | 1.958 | 1 | 0.912 | 1.04 | 0.92 |
| Ta5–O17 | 1.958 | 1 | 0.940 | 1.04 | 0.92 |
| Ta7–O28 | 1.973 | 1 | 0.899 | 1.05 | 0.93 |
| Ta7–O6 | 1.989 | 1 | 0.852 | 1.03 | 0.95 |
| Ta3–O9 | 1.992 | 1 | 0.856 | 1.04 | 0.96 |
| Ta8–O23 | 2.022 | 1 | 0.759 | 1.07 | 0.95 |
| Ta5–O32 | 2.029 | 1 | 0.789 | 1.06 | 0.97 |
| Ta4–O4 | 2.030 | 1 | 0.783 | 1.06 | 0.97 |
| Ta7–O34 | 2.043 | 1 | 0.776 | 1.06 | 0.98 |
| Ta1–O13 | 2.044 | 1 | 0.748 | 1.08 | 0.96 |
| Ta8–O27 | 2.045 | 1 | 0.757 | 1.06 | 0.98 |
| Ta3–O15 | 2.053 | 1 | 0.720 | 1.09 | 0.96 |
| Ta2–O26 | 2.075 | 1 | 0.676 | 1.08 | 1.00 |
| Ta7–O30 | 2.079 | 1 | 0.657 | 1.08 | 1.00 |
| Ta3–O11 | 2.093 | 1 | 0.627 | 1.09 | 1.00 |
| Ta4–O8 | 2.094 | 1 | 0.660 | 1.09 | 1.01 |
| Ta8–O22 | 2.098 | 1 | 0.590 | 1.11 | 0.99 |
| Ta6–O24 | 2.156 | 1 | 0.545 | 1.12 | 1.03 |
| Ta2–O1 | 2.191 | 1 | 0.510 | 1.14 | 1.05 |
| Ta4–O3 | 2.200 | 1 | 0.449 | 1.14 | 1.06 |
| Ta1–O14 | 2.213 | 1 | 0.480 | 1.15 | 1.06 |
| Ta5–O33 | 2.237 | 1 | 0.452 | 1.16 | 1.07 |
| Ta6–O20 | 2.272 | 1 | 0.407 | 1.18 | 1.09 |

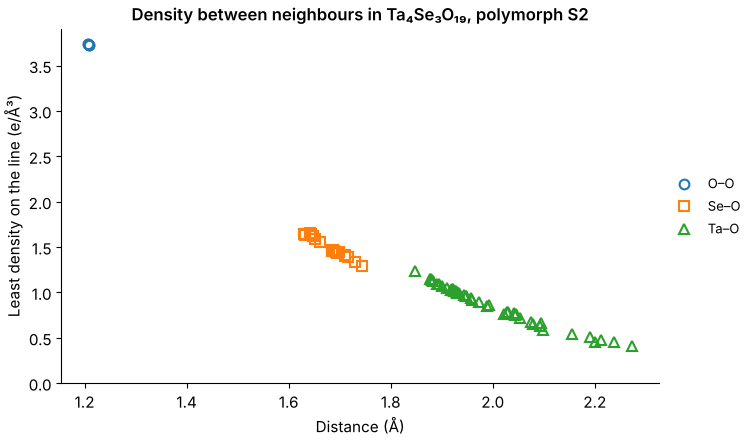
The least electron density on the straight line between each pair of neighbours, against their distance.

This is the density in e/Å³ along the densest contact of each pair of elements, against the share of the way from the first atom to the second.

| Share | O–O, 1.21 Å | Se–O, 1.64 Å | Ta–O, 1.85 Å |
| --- | --- | --- | --- |
| 0.15 | 15.3 | 83.4 | 124 |
| 0.20 | 7.24 | 37.4 | 37.9 |
| 0.25 | 5.59 | 14.8 | 14.9 |
| 0.30 | 4.92 | 6.05 | 7.67 |
| 0.35 | 4.42 | 3 | 4.33 |
| 0.40 | 4.04 | 1.98 | 2.55 |
| 0.45 | 3.82 | 1.68 | 1.65 |
| 0.50 | 3.74 | 1.66 | 1.28 |
| 0.55 | 3.82 | 1.8 | 1.25 |
| 0.60 | 4.04 | 2.07 | 1.49 |
| 0.65 | 4.42 | 2.51 | 1.96 |
| 0.70 | 4.93 | 3.14 | 2.72 |
| 0.75 | 5.61 | 3.99 | 3.84 |
| 0.80 | 7.25 | 5.01 | 5.31 |
| 0.85 | 15.3 | 6.85 | 7.18 |

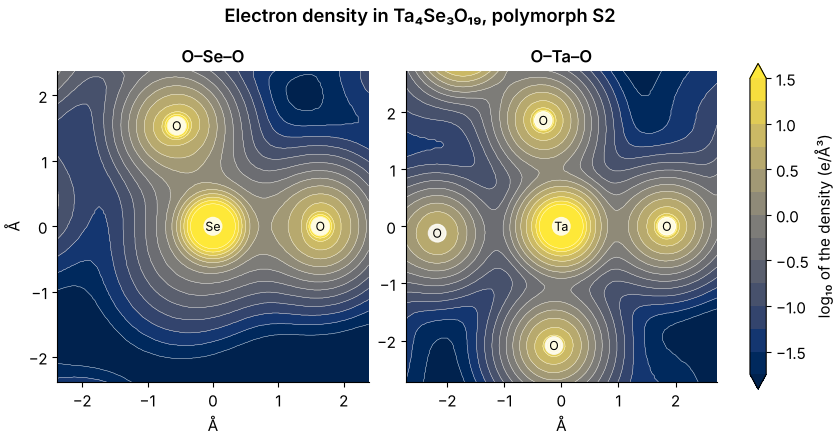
The density of all electrons in planes through O–Se–O and O–Ta–O, with contours a quarter of a decade apart. Atoms within 0.35 Å of a plane are labelled.

The electron localisation function, ELF, is near 1 where electrons pair, 0.5 in a uniform gas, and near 0 between closed shells. It was found from the smooth valence orbitals, as the mean of the two spins', on a grid of 48×60×64 points, so it is only qualitative near a nucleus, and means nothing inside the cores. These are its values along the same lines.

| Share | O–O | Se–O | Ta–O |
| --- | --- | --- | --- |
| 0.25 | 0.47 | 0.69 | 0.84 |
| 0.30 | 0.58 | 0.76 | 0.81 |
| 0.35 | 0.68 | 0.79 | 0.71 |
| 0.40 | 0.76 | 0.81 | 0.52 |
| 0.45 | 0.80 | 0.80 | 0.33 |
| 0.50 | 0.82 | 0.80 | 0.27 |
| 0.55 | 0.80 | 0.79 | 0.38 |
| 0.60 | 0.76 | 0.78 | 0.59 |
| 0.65 | 0.69 | 0.75 | 0.76 |
| 0.70 | 0.59 | 0.70 | 0.82 |
| 0.75 | 0.48 | 0.61 | 0.80 |

| Pair | Mean ELF where the density is least |
| --- | --- |
| O–O | 0.82 |
| Se–O | 0.77 |
| Ta–O | 0.25 |

Its maxima above 0.6 that lie over 0.45 Å from every nucleus mark bonding pairs, lone pairs, or the closed outer shell of an anion or a cation. One this close to a heavy atom can lie inside its core. In a void with almost no density the function is unreliable. Those over 0.5 Å beyond the nearest atom's covalent radius aren't listed. This is the highest beside each site.

| Nearest site | ELF | Fractional position | Distance (Å) | Next nearest | Its distance (Å) |
| --- | --- | --- | --- | --- | --- |
| Se5 | 0.99 | 0.125 0.867 0.734 | 0.88 | O25 | 2.20 |
| Se1 | 0.98 | 0.083 0.517 0.047 | 0.91 | O15 | 2.24 |
| Se4 | 0.98 | 0.646 0.233 0.297 | 0.85 | O32 | 2.17 |
| Se2 | 0.98 | 0.188 0.550 0.250 | 0.86 | O6 | 2.23 |
| O31 | 0.90 | 0.375 0.117 0.688 | 0.56 | O35 | 1.59 |
| O12 | 0.90 | 0.750 0.433 0.109 | 0.60 | O16 | 1.63 |
| O35 | 0.90 | 0.500 0.967 0.594 | 0.58 | O31 | 1.64 |
| O16 | 0.90 | 0.792 0.583 0.188 | 0.59 | O12 | 1.64 |
| O14 | 0.89 | 0.396 0.250 0.891 | 0.61 | Se3 | 1.90 |
| O33 | 0.89 | 0.896 0.733 0.375 | 0.57 | Se6 | 1.94 |
| O20 | 0.89 | 0.167 0.667 0.484 | 0.63 | Se6 | 1.92 |
| O1 | 0.89 | 0.667 0.183 0.000 | 0.61 | Se3 | 1.97 |
| O30 | 0.89 | 0.062 0.983 0.406 | 0.63 | Se6 | 1.91 |
| O27 | 0.89 | 0.667 0.133 0.547 | 0.62 | Se4 | 1.95 |
| O15 | 0.89 | 0.812 0.650 0.969 | 0.62 | Se1 | 1.90 |
| O11 | 0.89 | 0.583 0.500 0.891 | 0.60 | Se3 | 1.95 |
| O26 | 0.89 | 0.833 0.033 0.844 | 0.60 | Se5 | 2.00 |
| O8 | 0.89 | 0.062 0.783 0.984 | 0.62 | Se1 | 1.95 |
| O34 | 0.88 | 0.354 0.183 0.453 | 0.56 | Se4 | 1.98 |
| O32 | 0.88 | 0.771 0.983 0.406 | 0.64 | Se4 | 2.02 |
| O4 | 0.88 | 0.479 0.533 0.078 | 0.64 | Se2 | 1.98 |
| O25 | 0.88 | 0.792 0.900 0.656 | 0.59 | Se5 | 1.98 |
| O13 | 0.88 | 0.292 0.533 0.859 | 0.56 | Se1 | 1.91 |
| O6 | 0.88 | 0.333 0.367 0.125 | 0.64 | Se2 | 1.98 |
| O24 | 0.88 | 0.521 0.433 0.328 | 0.61 | Se2 | 1.91 |
| O23 | 0.88 | 0.062 0.050 0.562 | 0.60 | Se5 | 1.94 |
| O3 | 0.88 | 0.333 0.800 0.203 | 0.59 | Se6 | 1.93 |
| O22 | 0.87 | 0.771 0.217 0.719 | 0.58 | Se3 | 1.86 |
| Ta6 | 0.87 | 0.479 0.633 0.484 | 0.51 | O7 | 1.83 |
| Ta4 | 0.87 | 0.438 0.750 0.016 | 0.48 | O4 | 1.65 |
| Ta8 | 0.87 | 0.938 0.317 0.500 | 0.50 | O28 | 1.68 |
| Ta5 | 0.87 | 0.729 0.867 0.219 | 0.52 | O21 | 1.79 |
| Ta1 | 0.87 | 0.229 0.367 0.734 | 0.53 | O14 | 1.78 |
| Ta2 | 0.87 | 0.958 0.133 0.000 | 0.50 | O1 | 1.79 |
| Ta7 | 0.87 | 0.250 0.183 0.219 | 0.46 | O18 | 1.71 |
| Ta3 | 0.86 | 0.688 0.717 0.734 | 0.49 | O37 | 1.70 |
| O38 | 0.86 | 0.417 0.050 0.156 | 0.56 | Ta7 | 2.02 |
| O19 | 0.85 | 0.917 0.533 0.656 | 0.61 | Ta3 | 2.07 |
| O29 | 0.85 | 0.312 0.017 0.938 | 0.61 | Ta4 | 2.12 |
| O28 | 0.85 | 0.000 0.283 0.312 | 0.58 | Ta7 | 1.90 |
| O7 | 0.85 | 0.521 0.800 0.312 | 0.62 | Ta5 | 1.67 |
| O17 | 0.85 | 0.646 0.850 0.031 | 0.60 | Ta4 | 2.00 |
| O21 | 0.85 | 0.958 0.967 0.109 | 0.59 | Ta2 | 1.75 |
| O9 | 0.85 | 0.521 0.767 0.797 | 0.62 | Ta3 | 1.71 |
| O5 | 0.85 | 0.000 0.317 0.828 | 0.63 | Ta1 | 1.83 |
| O2 | 0.85 | 0.479 0.467 0.609 | 0.64 | Ta6 | 1.68 |
| O10 | 0.85 | 0.833 0.483 0.453 | 0.58 | Ta8 | 2.00 |
| O36 | 0.85 | 0.188 0.300 0.609 | 0.59 | Ta1 | 1.84 |
| O18 | 0.85 | 0.021 0.200 0.078 | 0.62 | Ta2 | 1.57 |
| O37 | 0.85 | 0.646 0.733 0.609 | 0.61 | Ta3 | 1.64 |
| Se3 | 0.80 | 0.542 0.317 0.828 | 0.65 | O14 | 1.01 |
| Se6 | 0.80 | 0.042 0.800 0.328 | 0.68 | O33 | 0.97 |

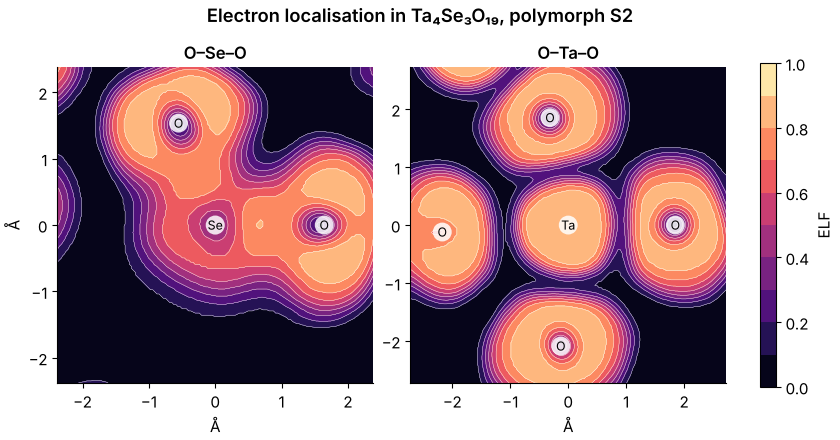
The electron localisation function of the valence electrons in planes through O–Se–O and O–Ta–O. Atoms within 0.35 Å of a plane are labelled, and values inside their cores mean nothing. Any specks or ragged edges where the density is low are numerical noise.

VASP averages an electron's electrostatic energy in the smooth density over a small sphere round each nucleus. Between atoms of one element, a lower energy tends to bind the core electrons more tightly. It isn't a core level, which also feels exchange and correlation, and the true shape of the atom's own shells inside its sphere. So calculated core levels can split by more or less. These are VASP's values in eV, with the atoms in order of atomic number.

```
 average (electrostatic) potential at core
       1-121.2474       2-120.2587       3-121.3485       4-121.1155       5-120.2671
       6-121.3665       7-120.2832       8-120.7367       9-120.5864      10-120.6829
      11-121.3965      12-123.6071      13-120.8505      14-121.1968      15-120.8087
      16-123.6046      17-120.2978      18-120.5814      19-120.5120      20-121.3117
      21-120.2226      22-121.3167      23-121.0030      24-121.0869      25-121.2841
      26-120.9130      27-120.7039      28-120.7388      29-120.6615      30-121.6898
      31-123.1337      32-120.6329      33-121.3037      34-120.6089      35-123.1599
      36-120.4175      37-120.6200      38-120.6169      39 -61.8421      40 -62.2734
      41 -63.3431      42 -61.6361      43 -62.1404      44 -63.4441      45 -97.8478
      46 -97.9897      47 -98.1585      48 -97.8345      49 -97.8528      50 -97.9369
      51 -98.1643      52 -98.0101
```

| Site | Energy at the core (eV) | Below the element's mean (eV) | Madelung potential of the Bader charges (V) | Of the nominal charges (V) |
| --- | --- | --- | --- | --- |
| Ta1 | -97.848 | -0.13 | -30.53 | -52.22 |
| Ta2 | -97.990 | +0.02 | -30.44 | -51.85 |
| Ta3 | -98.159 | +0.18 | -31.17 | -53.56 |
| Ta4 | -97.835 | -0.14 | -30.18 | -50.42 |
| Ta5 | -97.853 | -0.12 | -30.04 | -50.45 |
| Ta6 | -97.937 | -0.04 | -30.28 | -52.63 |
| Ta7 | -98.164 | +0.19 | -29.35 | -47.76 |
| Ta8 | -98.010 | +0.04 | -31.34 | -54.35 |
| Se1 | -61.842 | -0.60 | -21.70 | -49.82 |
| Se2 | -62.273 | -0.17 | -20.35 | -47.04 |
| Se3 | -63.343 | +0.90 | -32.55 | -64.71 |
| Se4 | -61.636 | -0.81 | -23.13 | -56.60 |
| Se5 | -62.140 | -0.31 | -24.44 | -58.32 |
| Se6 | -63.444 | +1.00 | -30.67 | -57.54 |
| O1 | -121.247 | +0.14 | +15.18 | +28.64 |
| O2 | -120.259 | -0.85 | +15.36 | +25.21 |
| O3 | -121.349 | +0.24 | +18.65 | +39.40 |
| O4 | -121.115 | +0.01 | +14.75 | +34.70 |
| O5 | -120.267 | -0.84 | +15.95 | +25.38 |
| O6 | -121.367 | +0.26 | +16.44 | +39.30 |
| O7 | -120.283 | -0.83 | +15.97 | +25.59 |
| O8 | -120.737 | -0.37 | +15.24 | +38.39 |
| O9 | -120.586 | -0.52 | +14.31 | +21.24 |
| O10 | -120.683 | -0.43 | +15.66 | +23.75 |
| O11 | -121.397 | +0.29 | +15.93 | +30.35 |
| O12 | -123.607 | +2.50 | – | -0.38 |
| O13 | -120.850 | -0.26 | +14.76 | +36.02 |
| O14 | -121.197 | +0.09 | +14.47 | +25.86 |
| O15 | -120.809 | -0.30 | +14.43 | +32.33 |
| O16 | -123.605 | +2.49 | -0.23 | +0.02 |
| O17 | -120.298 | -0.81 | +14.85 | +24.21 |
| O18 | -120.581 | -0.53 | +16.76 | +27.54 |
| O19 | -120.512 | -0.60 | +15.93 | +28.09 |
| O20 | -121.312 | +0.20 | +15.94 | +33.09 |
| O21 | -120.223 | -0.89 | +16.06 | +28.17 |
| O22 | -121.317 | +0.21 | +15.95 | +28.31 |
| O23 | -121.003 | -0.11 | +12.77 | +26.22 |
| O24 | -121.087 | -0.02 | +15.11 | +34.29 |
| O25 | -121.284 | +0.17 | +12.91 | +27.18 |
| O26 | -120.913 | -0.20 | +13.12 | +29.43 |
| O27 | -120.704 | -0.41 | +12.30 | +24.82 |
| O28 | -120.739 | -0.37 | +16.42 | +26.58 |
| O29 | -120.662 | -0.45 | +15.43 | +24.57 |
| O30 | -121.690 | +0.58 | +16.37 | +32.87 |
| O31 | -123.134 | +2.02 | -4.20 | -12.23 |
| O32 | -120.633 | -0.48 | +13.52 | +30.18 |
| O33 | -121.304 | +0.19 | +15.63 | +31.67 |
| O34 | -120.609 | -0.50 | +13.11 | +28.09 |
| O35 | -123.160 | +2.05 | -4.47 | -11.47 |
| O36 | -120.418 | -0.69 | +14.86 | +22.60 |
| O37 | -120.620 | -0.49 | +14.92 | +21.73 |
| O38 | -120.617 | -0.49 | +16.67 | +30.29 |

The Madelung potentials are Ewald sums over point charges at the other nuclei. A higher one binds electrons more tightly, but it leaves out the atom's own charge and the shapes of its neighbours, so it need not follow small shifts. Their energy, E = ½ Σ qV, is -16.17 eV per atom with the Bader charges and -57.64 with the nominal ones.

## Thermal expansion and heat capacity of polymorph S2

The phonons here are calculated in the learned interatomic potential that was used for the structure search.

A harmonic crystal doesn't expand. A real one does because its frequencies change with strain, so that straining it can lower the phonons' free energy at the cost of some elastic energy. Two routes are taken. The first expands to first order about the static structure, which gives every direction. The second finds the least of the free energy over several volumes, which also gives the bulk modulus against temperature, but it keeps the static shape of the cell at each volume. Neither includes the change of frequency that the phonons' own amplitudes bring.

### Polymorph S2

The structure (P1, 52 atoms) was taken from DFT and relaxed again in the learned potential, since phonons need a structure at rest in the forces that are used. Its volume went from 13.739 to 13.703 Å³ per atom, a change of −0.3%, and the furthest that an atom moved within the cell was 0.046 Å. The conventional cell is then a = 7.145, b = 9.692 and c = 10.745 Å, with α = 77.2°, β = 83.7° and γ = 80.0°.

The force constants come from moving each of the 52 atoms of the primitive cell by ±0.02 Å along three axes, in a supercell of 2964 atoms whose shortest repeat is 36.3 Å. On a mesh of 8×6×6 wave vectors, which avoids Γ, the frequencies reach 47.54 THz and average 11.80 THz. As interpolated, the lowest is imaginary, at 0.61i THz, and the 0.03% of the modes that are imaginary or under 0.1 THz are left out of every sum.

The softest interpolated modes were calculated again in supercells that hold their wave vectors, which are given in the conventional cell's reciprocal axes.

| q | Atoms in the supercell | Lowest mode as interpolated (THz) | Calculated directly (THz) |
| --- | --- | --- | --- |
| (0, 0, −1/5) | 260 | 0.83i | 0.49 |

The mesh's modes are spread as follows, per atom of the crystal. Each mode is divided among the elements by their shares of its kinetic energy.

| Frequency (THz) | All | O | Se | Ta |
| --- | --- | --- | --- | --- |
| 0.00 to 1.58 | 0.0674 | 0.0284 | 0.0100 | 0.0290 |
| 1.58 to 3.17 | 0.2913 | 0.1182 | 0.0592 | 0.1139 |
| 3.17 to 4.75 | 0.3630 | 0.2084 | 0.0642 | 0.0904 |
| 4.75 to 6.34 | 0.3194 | 0.1848 | 0.0481 | 0.0866 |
| 6.34 to 7.92 | 0.2505 | 0.1662 | 0.0326 | 0.0518 |
| 7.92 to 9.51 | 0.2420 | 0.1904 | 0.0224 | 0.0292 |
| 9.51 to 11.09 | 0.2245 | 0.1938 | 0.0121 | 0.0187 |
| 11.09 to 12.68 | 0.1967 | 0.1669 | 0.0108 | 0.0190 |
| 12.68 to 14.26 | 0.1982 | 0.1683 | 0.0186 | 0.0113 |
| 14.26 to 15.85 | 0.1154 | 0.0996 | 0.0131 | 0.0027 |
| 15.85 to 17.43 | 0.0402 | 0.0361 | 0.0033 | 0.0008 |
| 17.43 to 19.02 | 0.1102 | 0.1041 | 0.0034 | 0.0027 |
| 19.02 to 20.60 | 0.0419 | 0.0383 | 0.0030 | 0.0006 |
| 20.60 to 22.19 | 0.0709 | 0.0621 | 0.0082 | 0.0006 |
| 22.19 to 23.77 | 0.0450 | 0.0388 | 0.0059 | 0.0003 |
| 23.77 to 25.36 | 0.0561 | 0.0493 | 0.0061 | 0.0007 |
| 25.36 to 26.94 | 0.1046 | 0.0931 | 0.0109 | 0.0006 |
| 26.94 to 28.53 | 0.0791 | 0.0738 | 0.0046 | 0.0006 |
| 28.53 to 30.11 | 0.0995 | 0.0923 | 0.0059 | 0.0013 |
| 30.11 to 31.70 | 0.0449 | 0.0409 | 0.0036 | 0.0003 |
| 45.96 to 47.55 | 0.0385 | 0.0385 | 0.0000 | 0.0000 |

#### Heat capacity and entropy

With x = hν/kT, a mode adds k·x²eˣ/(eˣ − 1)² to the heat capacity, k[x/(eˣ − 1) − ln(1 − e⁻ˣ)] to the entropy, and hν/2 + kT ln(1 − e⁻ˣ) to the free energy. These are averaged over the mesh, and given per atom. The mean square frequency is 220.79 THz², which corresponds to a Debye temperature of (h/k)·√(5⟨ν²⟩/3) = 921 K.

| T (K) | Free energy (meV) | Energy (meV) | Entropy (k) | Cv (k) | Cv (J/(g K)) |
| --- | --- | --- | --- | --- | --- |
| 0 | 73.20 | 73.20 | 0.0000 | 0.0000 | 0.0000 |
| 30 | 73.15 | 73.34 | 0.0743 | 0.1814 | 0.0310 |
| 40 | 73.05 | 73.55 | 0.1435 | 0.3072 | 0.0525 |
| 50 | 72.89 | 73.87 | 0.2261 | 0.4382 | 0.0749 |
| 75 | 72.16 | 75.16 | 0.4643 | 0.7530 | 0.1287 |
| 100 | 70.88 | 77.09 | 0.7200 | 1.0313 | 0.1763 |
| 125 | 69.05 | 79.57 | 0.9765 | 1.2700 | 0.2171 |
| 150 | 66.68 | 82.53 | 1.2264 | 1.4728 | 0.2517 |
| 200 | 60.37 | 89.60 | 1.6964 | 1.7933 | 0.3065 |
| 250 | 52.12 | 97.87 | 2.1234 | 2.0315 | 0.3472 |
| 300 | 42.13 | 107.03 | 2.5105 | 2.2122 | 0.3781 |
| 350 | 30.54 | 116.87 | 2.8624 | 2.3511 | 0.4019 |
| 400 | 17.50 | 127.24 | 3.1837 | 2.4591 | 0.4203 |
| 450 | 3.14 | 138.03 | 3.4784 | 2.5440 | 0.4348 |
| 500 | −12.44 | 149.14 | 3.7500 | 2.6115 | 0.4464 |
| 600 | −46.89 | 172.10 | 4.2355 | 2.7100 | 0.4632 |
| 700 | −85.26 | 195.76 | 4.6586 | 2.7765 | 0.4746 |
| 800 | −127.04 | 219.89 | 5.0325 | 2.8230 | 0.4825 |
| 900 | −171.88 | 244.37 | 5.3671 | 2.8567 | 0.4883 |
| 1000 | −219.45 | 269.10 | 5.6694 | 2.8817 | 0.4926 |

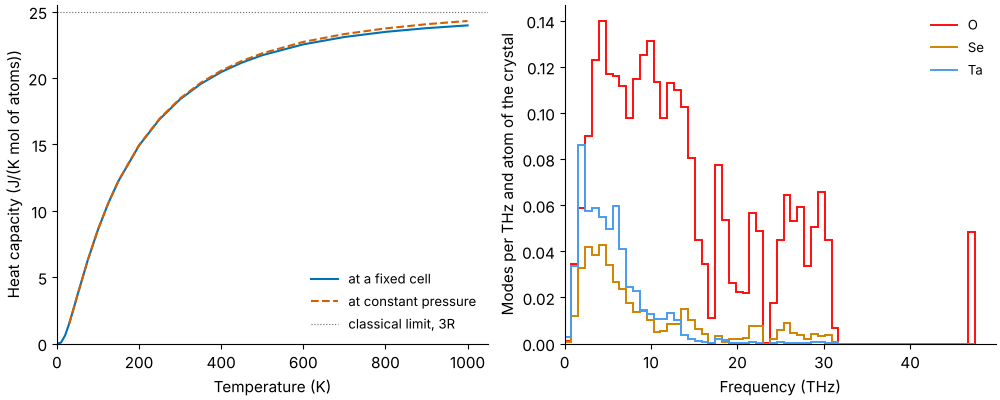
The lattice's heat capacity in S2 (left), and the density of the phonons from which it comes, divided among the elements by their shares of each mode's kinetic energy (right).

#### Stiffness

The cell was strained by ±0.6% in each of the six Voigt directions, with shears as engineering strains, and its atoms were relaxed each time. x, y and z are the Cartesian axes in which the conventional cell's unit vectors are a = (1.000, 0.000, 0.000), b = (0.174, 0.985, 0.000), c = (0.109, 0.206, 0.972). Stresses are in GPa, and positive in tension.

| Strain | xx | yy | zz | yz | xz | xy | Energy (meV/atom) | Largest shift (Å) |
| --- | --- | --- | --- | --- | --- | --- | --- | --- |
| +xx | 0.866 | 0.280 | 0.290 | 0.030 | 0.055 | 0.064 | 0.224 | 0.017 |
| −xx | −0.878 | −0.284 | −0.290 | −0.033 | −0.064 | −0.060 | 0.226 | 0.018 |
| +yy | 0.280 | 0.844 | 0.350 | 0.027 | 0.016 | 0.068 | 0.217 | 0.035 |
| −yy | −0.284 | −0.847 | −0.349 | −0.030 | −0.018 | −0.067 | 0.218 | 0.033 |
| +zz | 0.289 | 0.347 | 0.727 | −0.006 | 0.067 | 0.021 | 0.188 | 0.032 |
| −zz | −0.291 | −0.352 | −0.728 | 0.001 | −0.070 | −0.018 | 0.188 | 0.034 |
| +yz | 0.032 | 0.029 | −0.004 | 0.285 | 0.075 | 0.061 | 0.074 | 0.018 |
| −yz | −0.031 | −0.027 | 0.003 | −0.286 | −0.074 | −0.059 | 0.075 | 0.017 |
| +xz | 0.060 | 0.015 | 0.069 | 0.074 | 0.361 | 0.069 | 0.094 | 0.021 |
| −xz | −0.060 | −0.019 | −0.069 | −0.075 | −0.364 | −0.067 | 0.094 | 0.021 |
| +xy | 0.063 | 0.067 | 0.019 | 0.059 | 0.067 | 0.325 | 0.084 | 0.013 |
| −xy | −0.061 | −0.069 | −0.020 | −0.060 | −0.069 | −0.324 | 0.084 | 0.013 |

Each column of the stiffness is the difference between two such stresses over 0.012. So C₁₁ = (0.866 − (−0.878))/0.012 = 145.3 GPa. Making the matrix symmetric and giving it the relaxed structure's symmetry changes no entry by more than 0.1 GPa.

| C (GPa) | xx | yy | zz | yz | xz | xy |
| --- | --- | --- | --- | --- | --- | --- |
| xx | 145.3 | 47.0 | 48.3 | 5.2 | 10.0 | 10.3 |
| yy | 47.0 | 140.9 | 58.2 | 4.7 | 2.9 | 11.3 |
| zz | 48.3 | 58.2 | 121.3 | −0.6 | 11.5 | 3.2 |
| yz | 5.2 | 4.7 | −0.6 | 47.6 | 12.4 | 9.9 |
| xz | 10.0 | 2.9 | 11.5 | 12.4 | 60.4 | 11.3 |
| xy | 10.3 | 11.3 | 3.2 | 9.9 | 11.3 | 54.0 |

Its least eigenvalue is 38.4 GPa, so it resists every strain. Its inverse is the compliance S, and one over the sum of S's upper left nine entries is the static bulk modulus under even pressure, 77.2 GPa.

#### Grüneisen parameters

The force constants were calculated again in each of the twelve strained cells. A mode with eigenvector e and angular frequency ω then has γᵢ = −⟨e|∂D/∂εᵢ|e⟩/(2ω²) = −∂ln ω/∂εᵢ, where D is the dynamical matrix, and its volume parameter is the mean of γ along x, y and z. The optical modes at Γ are these. Modes within 0.005 THz share their mean. No separate long-range electric term is added to the phonons, so the splitting of longitudinal from transverse optical modes is missing at Γ and rough near it.

| Mode | THz | Mostly | γ xx | γ yy | γ zz | γ volume |
| --- | --- | --- | --- | --- | --- | --- |
| 4 | 1.30 | O 87% | 3.50 | 7.66 | −1.25 | 3.30 |
| 5 | 1.54 | Ta 47% | −0.70 | −0.21 | −1.30 | −0.74 |
| 6 | 1.87 | Ta 50% | 0.13 | 0.52 | −0.42 | 0.08 |
| 7 | 1.97 | Ta 60% | −0.14 | −0.10 | 0.44 | 0.07 |
| 8 | 2.03 | O 39% | 0.60 | 0.66 | −0.46 | 0.27 |
| 9 | 2.16 | O 48% | 0.72 | 1.33 | −0.76 | 0.43 |
| 10 | 2.24 | Ta 57% | 0.45 | 0.62 | 0.96 | 0.68 |
| 11 | 2.41 | O 45% | 0.09 | −0.57 | −0.68 | −0.39 |
| 12 | 2.49 | O 46% | 0.32 | 0.13 | −0.07 | 0.12 |
| 13 | 2.59 | Ta 41% | 0.09 | 0.59 | −0.56 | 0.04 |
| 14 | 2.64 | O 47% | 0.50 | −0.50 | −0.22 | −0.07 |
| 15 | 2.85 | O 78% | 2.55 | 3.73 | −0.21 | 2.02 |
| 16 | 2.90 | O 44% | 0.41 | 1.02 | 0.09 | 0.51 |
| 17 | 2.99 | O 40% | 0.20 | −0.92 | −0.03 | −0.25 |
| 18 | 3.04 | O 49% | 1.04 | 0.59 | −0.03 | 0.53 |
| 19 | 3.18 | O 51% | 0.95 | −0.06 | −0.28 | 0.20 |
| 20 | 3.22 | Ta 46% | 0.77 | 0.35 | 0.40 | 0.51 |
| 21 | 3.32 | O 44% | 1.30 | 0.57 | −0.36 | 0.50 |
| 22 | 3.37 | O 48% | 0.66 | 0.67 | 0.00 | 0.45 |
| 23 | 3.48 | O 79% | 2.75 | 1.17 | 2.98 | 2.30 |
| 24 | 3.50 | O 58% | 0.97 | 0.48 | 0.71 | 0.72 |
| 25 | 3.68 | O 78% | 3.34 | 0.62 | 2.67 | 2.21 |
| 26 | 3.82 | O 51% | 1.00 | −0.03 | 0.40 | 0.46 |
| 27 | 3.87 | O 48% | 0.18 | −0.17 | 0.45 | 0.15 |
| 28 | 3.90 | O 49% | 0.67 | 1.09 | 0.55 | 0.77 |
| 29 | 3.92 | O 45% | 1.20 | 0.96 | 0.50 | 0.89 |
| 30 | 4.13 | O 57% | 0.31 | 0.60 | 0.51 | 0.47 |
| 31 | 4.19 | O 74% | 2.45 | 0.77 | 1.61 | 1.61 |
| 32 | 4.27 | O 76% | 2.75 | 2.04 | 1.28 | 2.02 |
| 33 | 4.37 | O 46% | 1.00 | 0.15 | 0.56 | 0.57 |
| 34 | 4.44 | O 50% | 1.29 | 0.26 | 0.21 | 0.59 |
| 35 | 4.57 | O 66% | 0.85 | −0.15 | 0.20 | 0.30 |
| 36 | 4.63 | O 76% | 1.34 | 1.11 | 0.92 | 1.13 |
| 37 | 4.65 | O 69% | 1.13 | 0.56 | 0.60 | 0.76 |
| 38 | 4.75 | O 59% | 0.59 | 0.29 | 0.31 | 0.40 |
| 39 | 4.83 | O 49% | 1.60 | 0.30 | 0.72 | 0.88 |
| 40 | 4.89 | Ta 44% | −0.22 | −0.36 | −0.28 | −0.29 |
| 41 | 4.97 | O 60% | 1.15 | 0.29 | 0.47 | 0.64 |
| 42 | 5.05 | O 59% | 0.09 | −0.17 | −0.04 | −0.04 |
| 43 | 5.19 | O 76% | 0.57 | 0.25 | 1.17 | 0.67 |
| 44 | 5.34 | O 57% | 0.64 | 0.75 | 1.12 | 0.84 |
| 45 | 5.39 | O 58% | 0.96 | 0.54 | 0.11 | 0.54 |
| 46 | 5.52 | O 58% | 1.01 | 0.25 | 1.49 | 0.92 |
| 47 | 5.57 | O 61% | 0.63 | 0.69 | 1.38 | 0.90 |
| 48 | 5.62 | O 52% | 0.32 | 0.42 | 0.74 | 0.49 |
| 49 | 5.66 | Ta 53% | −0.15 | 0.10 | 0.47 | 0.14 |
| 50 | 5.85 | O 62% | 0.82 | 0.29 | 1.11 | 0.74 |
| 51 | 5.88 | O 63% | −0.14 | −0.01 | 0.03 | −0.04 |
| 52 | 5.97 | O 46% | 0.12 | −0.31 | 0.12 | −0.02 |
| 53 | 6.03 | O 59% | 0.47 | 0.24 | 0.08 | 0.27 |
| 54 | 6.26 | O 61% | 0.15 | −0.21 | 0.18 | 0.04 |
| 55 | 6.34 | O 67% | 0.60 | 0.78 | 0.27 | 0.55 |
| 56 | 6.38 | O 55% | 0.34 | −0.04 | −0.06 | 0.08 |
| 57 | 6.52 | O 70% | 0.67 | 0.77 | 0.63 | 0.69 |
| 58 | 6.60 | O 66% | −0.40 | −0.34 | −0.37 | −0.37 |
| 59 | 6.74 | O 50% | 0.15 | 0.17 | −0.17 | 0.05 |
| 60 | 6.87 | O 59% | 0.36 | 0.38 | 0.73 | 0.49 |
| 61 | 6.96 | O 62% | 0.42 | 0.29 | 0.17 | 0.29 |
| 62 | 7.14 | O 73% | 0.26 | 0.77 | 0.07 | 0.37 |
| 63 | 7.31 | O 63% | 0.71 | 0.82 | 0.65 | 0.73 |
| 64 | 7.44 | O 63% | 0.09 | 0.24 | −0.01 | 0.11 |
| 65 | 7.54 | O 76% | 0.18 | 0.32 | 0.38 | 0.29 |
| 66 | 7.64 | O 79% | 0.35 | 0.26 | −0.16 | 0.15 |
| 67 | 7.74 | O 76% | 0.07 | 0.29 | −0.20 | 0.05 |
| 68 | 7.88 | O 70% | 0.44 | 0.41 | 0.00 | 0.28 |
| 69 | 8.12 | O 72% | 0.85 | 0.75 | 0.51 | 0.70 |
| 70 | 8.14 | O 79% | 0.39 | 0.74 | 0.21 | 0.45 |
| 71 | 8.29 | O 69% | 0.50 | 0.30 | 0.51 | 0.44 |
| 72 | 8.37 | O 83% | 0.39 | 0.55 | 0.21 | 0.38 |
| 73 | 8.62 | O 76% | 0.15 | 0.39 | −0.30 | 0.08 |
| 74 | 8.72 | O 87% | 0.61 | 0.46 | 0.40 | 0.49 |
| 75 | 8.76 | O 89% | 0.28 | 0.20 | −0.07 | 0.13 |
| 76 | 9.02 | O 78% | 0.12 | 0.52 | 0.24 | 0.29 |
| 77 | 9.08 | O 87% | 0.27 | −0.01 | 0.06 | 0.11 |
| 78 | 9.20 | O 78% | 0.77 | 0.82 | 0.53 | 0.70 |
| 79 | 9.29 | O 76% | 0.21 | 0.06 | 0.32 | 0.20 |
| 80 | 9.44 | O 72% | 0.47 | 0.48 | 0.24 | 0.39 |
| 81 | 9.67 | O 86% | 0.66 | 0.27 | 0.12 | 0.35 |
| 82 | 9.78 | O 88% | 0.08 | 0.17 | 0.08 | 0.11 |
| 83 | 9.82 | O 70% | 0.17 | 0.41 | 0.18 | 0.25 |
| 84 | 9.95 | O 91% | 0.33 | 0.04 | 0.08 | 0.15 |
| 85 | 10.02 | O 87% | 0.45 | 0.24 | 0.34 | 0.35 |
| 86 | 10.21 | O 92% | 0.13 | 0.14 | 0.22 | 0.17 |
| 87 | 10.34 | O 88% | 0.92 | 0.55 | 0.69 | 0.72 |
| 88 | 10.41 | O 88% | 0.41 | 0.10 | 0.30 | 0.27 |
| 89 | 10.49 | O 89% | 0.65 | 0.37 | 0.15 | 0.39 |
| 90 | 10.69 | O 90% | 1.04 | 0.75 | 0.60 | 0.80 |
| 91 | 10.83 | O 85% | 0.78 | 0.84 | 0.52 | 0.71 |
| 92 | 11.05 | O 87% | 0.79 | 0.79 | 0.84 | 0.81 |
| 93 | 11.28 | O 89% | 0.69 | 0.49 | 0.55 | 0.58 |
| 94 | 11.39 | O 87% | 0.72 | 0.43 | 0.78 | 0.64 |
| 95 | 11.62 | O 81% | 0.91 | 0.69 | 0.52 | 0.71 |
| 96 | 11.66 | O 88% | 0.84 | 0.59 | 0.67 | 0.70 |
| 97 | 11.85 | O 85% | 0.82 | 0.62 | 0.70 | 0.71 |
| 98 | 12.15 | O 81% | 0.71 | 0.63 | 0.59 | 0.64 |
| 99 | 12.23 | O 81% | 0.78 | 1.03 | 0.71 | 0.84 |
| 100 | 12.35 | O 83% | 0.77 | 1.08 | 1.11 | 0.98 |
| 101 | 12.50 | O 84% | 0.83 | 1.10 | 0.90 | 0.95 |
| 102 | 12.60 | O 85% | 0.76 | 1.05 | 0.80 | 0.87 |
| 103 | 12.68 | O 87% | 0.84 | 1.07 | 0.75 | 0.89 |
| 104 | 13.04 | O 84% | 0.99 | 0.92 | 0.86 | 0.92 |
| 105 | 13.09 | O 82% | 0.67 | 1.02 | 0.87 | 0.85 |
| 106 | 13.16 | O 85% | 0.65 | 0.70 | 0.70 | 0.68 |
| 107 | 13.40 | O 85% | 0.84 | 0.70 | 0.85 | 0.80 |
| 108 | 13.63 | O 90% | 0.59 | 0.60 | 0.50 | 0.56 |
| 109 | 13.75 | O 84% | 0.53 | 0.64 | 0.41 | 0.53 |
| 110 | 13.82 | O 89% | 0.83 | 0.52 | 0.31 | 0.55 |
| 111 | 14.03 | O 80% | 0.63 | 0.84 | 0.17 | 0.54 |
| 112 | 14.10 | O 81% | 0.65 | 0.99 | 0.27 | 0.64 |
| 113 | 14.65 | O 86% | 0.66 | 0.47 | 0.54 | 0.56 |
| 114 | 14.72 | O 85% | 0.60 | 0.76 | 0.43 | 0.60 |
| 115 | 14.78 | O 93% | 0.33 | 0.64 | 0.18 | 0.38 |
| 116 | 14.97 | O 85% | 0.97 | 0.69 | 0.53 | 0.73 |
| 117 | 15.10 | O 85% | 0.64 | 0.57 | 0.56 | 0.59 |
| 118 | 15.22 | O 86% | 0.22 | 1.06 | 0.61 | 0.63 |
| 119 | 16.20 | O 98% | 2.15 | 1.76 | 2.73 | 2.22 |
| 120 | 16.48 | O 82% | 0.34 | 1.24 | 0.43 | 0.67 |
| 121 | 17.58 | O 88% | 1.16 | 0.41 | 0.68 | 0.75 |
| 122 | 17.69 | O 95% | 1.25 | 1.17 | 1.12 | 1.18 |
| 123 | 17.96 | O 97% | 1.51 | 1.48 | 1.78 | 1.59 |
| 124 | 18.31 | O 97% | 1.30 | 1.34 | 1.67 | 1.44 |
| 125 | 18.60 | O 96% | 1.22 | 1.62 | 1.59 | 1.47 |
| 126 | 18.64 | O 95% | 1.27 | 1.10 | 1.74 | 1.37 |
| 127 | 19.11 | O 97% | 1.06 | 1.53 | 1.59 | 1.39 |
| 128 | 19.80 | O 90% | 0.94 | 1.51 | 0.91 | 1.12 |
| 129 | 20.61 | O 90% | 0.79 | 1.62 | 0.83 | 1.08 |
| 130 | 21.35 | O 87% | 0.62 | 0.63 | 0.40 | 0.55 |
| 131 | 21.66 | O 89% | 0.52 | 0.92 | 0.77 | 0.74 |
| 132 | 21.93 | O 86% | 0.60 | 0.54 | 0.34 | 0.49 |
| 133 | 22.40 | O 86% | 0.47 | 0.39 | 0.56 | 0.47 |
| 134 | 22.58 | O 85% | 0.44 | 0.31 | 0.64 | 0.46 |
| 135 | 22.72 | O 86% | 0.53 | 0.39 | 0.71 | 0.55 |
| 136 | 24.47 | O 89% | 0.62 | 0.76 | 0.52 | 0.63 |
| 137 | 25.39 | O 87% | 0.67 | 0.59 | 0.44 | 0.57 |
| 138 | 25.59 | O 85% | 0.36 | 0.45 | 0.32 | 0.37 |
| 139 | 25.91 | O 85% | 0.36 | 0.43 | 0.33 | 0.37 |
| 140 | 26.09 | O 91% | 0.46 | 0.32 | 0.17 | 0.31 |
| 141 | 26.15 | O 85% | 0.62 | 0.35 | 0.27 | 0.41 |
| 142 | 26.33 | O 91% | 0.37 | 0.47 | 0.25 | 0.36 |
| 143 | 26.52 | O 91% | 0.31 | 0.26 | 0.21 | 0.26 |
| 144 | 27.11 | O 95% | 0.37 | 0.42 | 0.21 | 0.33 |
| 145 | 27.42 | O 92% | 0.20 | 0.27 | 0.36 | 0.28 |
| 146 | 27.73 | O 97% | 0.33 | 0.37 | 0.19 | 0.30 |
| 147 | 28.07 | O 94% | 0.25 | 0.40 | 0.27 | 0.31 |
| 148 | 28.92 | O 94% | 0.49 | 0.37 | 0.47 | 0.45 |
| 149 | 29.16 | O 92% | 0.46 | 0.55 | 0.37 | 0.46 |
| 150 | 29.56 | O 93% | 0.41 | 0.56 | 0.52 | 0.50 |
| 151 | 29.87 | O 95% | 0.52 | 0.52 | 0.64 | 0.56 |
| 152 | 29.90 | O 94% | 0.50 | 0.34 | 0.49 | 0.44 |
| 153 | 30.43 | O 90% | 0.27 | 0.28 | 0.28 | 0.28 |
| 154 | 30.88 | O 91% | 0.19 | 0.19 | 0.15 | 0.18 |
| 155 | 47.30 | O 100% | −0.02 | 0.00 | 0.00 | −0.01 |
| 156 | 47.53 | O 100% | 0.01 | 0.07 | 0.01 | 0.03 |

Over the whole mesh, with the branches numbered by frequency at each wave vector:

| Branch | Range (THz) | Mean γ | Its standard deviation | Heat capacity at 300 K (k) | Mostly |
| --- | --- | --- | --- | --- | --- |
| 1 | 0.61i to 1.30 | 0.95 | 1.28 | 0.949 | O 48% |
| 2 | 0.21 to 1.51 | 0.59 | 0.91 | 0.997 | Ta 44% |
| 3 | 0.53 to 1.64 | 0.55 | 0.99 | 0.996 | Ta 45% |
| 4 | 1.30 to 1.73 | 0.28 | 0.82 | 0.995 | Ta 51% |
| 5 | 1.49 to 1.81 | −0.03 | 0.44 | 0.994 | Ta 53% |
| 6 | 1.66 to 1.96 | −0.19 | 0.35 | 0.993 | Ta 55% |
| 7 | 1.79 to 2.05 | −0.10 | 0.34 | 0.992 | Ta 50% |
| 8 | 1.87 to 2.14 | −0.03 | 0.34 | 0.991 | Ta 48% |
| 9 | 2.00 to 2.24 | 0.21 | 0.36 | 0.990 | Ta 45% |
| 10 | 2.15 to 2.38 | 0.31 | 0.39 | 0.989 | Ta 42% |
| 11 | 2.21 to 2.50 | 0.17 | 0.42 | 0.988 | Ta 42% |
| 12 | 2.32 to 2.55 | 0.00 | 0.33 | 0.987 | O 40% |
| 13 | 2.45 to 2.67 | −0.03 | 0.32 | 0.986 | O 41% |
| 14 | 2.58 to 2.78 | 0.24 | 0.35 | 0.985 | O 46% |
| 15 | 2.72 to 2.86 | 0.69 | 0.53 | 0.984 | O 52% |
| 16 | 2.80 to 2.92 | 0.83 | 0.51 | 0.983 | O 55% |
| 17 | 2.87 to 3.00 | 0.72 | 0.51 | 0.982 | O 53% |
| 18 | 2.94 to 3.14 | 0.48 | 0.28 | 0.981 | O 47% |
| 19 | 3.04 to 3.27 | 0.39 | 0.29 | 0.979 | O 47% |
| 20 | 3.14 to 3.35 | 0.49 | 0.31 | 0.978 | O 51% |
| 21 | 3.23 to 3.41 | 0.68 | 0.41 | 0.977 | O 54% |
| 22 | 3.32 to 3.50 | 0.93 | 0.45 | 0.976 | O 58% |
| 23 | 3.38 to 3.56 | 1.42 | 0.55 | 0.975 | O 66% |
| 24 | 3.46 to 3.66 | 1.11 | 0.49 | 0.973 | O 59% |
| 25 | 3.53 to 3.73 | 0.94 | 0.41 | 0.972 | O 54% |
| 26 | 3.65 to 3.81 | 0.98 | 0.42 | 0.971 | O 57% |
| 27 | 3.76 to 3.91 | 0.67 | 0.26 | 0.969 | O 53% |
| 28 | 3.82 to 4.02 | 0.76 | 0.36 | 0.968 | O 54% |
| 29 | 3.92 to 4.10 | 0.76 | 0.31 | 0.966 | O 55% |
| 30 | 4.04 to 4.18 | 0.81 | 0.28 | 0.965 | O 55% |
| 31 | 4.12 to 4.28 | 1.16 | 0.41 | 0.963 | O 61% |
| 32 | 4.22 to 4.35 | 1.14 | 0.40 | 0.962 | O 61% |
| 33 | 4.27 to 4.47 | 0.83 | 0.40 | 0.960 | O 58% |
| 34 | 4.38 to 4.51 | 0.70 | 0.32 | 0.959 | O 55% |
| 35 | 4.44 to 4.58 | 0.60 | 0.23 | 0.957 | O 56% |
| 36 | 4.51 to 4.68 | 0.53 | 0.21 | 0.956 | O 58% |
| 37 | 4.60 to 4.75 | 0.82 | 0.31 | 0.955 | O 67% |
| 38 | 4.70 to 4.90 | 0.77 | 0.33 | 0.953 | O 62% |
| 39 | 4.75 to 4.93 | 0.54 | 0.26 | 0.951 | O 55% |
| 40 | 4.87 to 5.10 | 0.52 | 0.21 | 0.949 | O 55% |
| 41 | 4.98 to 5.22 | 0.59 | 0.24 | 0.947 | O 58% |
| 42 | 5.06 to 5.26 | 0.72 | 0.25 | 0.945 | O 60% |
| 43 | 5.17 to 5.36 | 0.77 | 0.24 | 0.943 | O 62% |
| 44 | 5.27 to 5.43 | 0.85 | 0.32 | 0.941 | O 62% |
| 45 | 5.34 to 5.51 | 0.64 | 0.21 | 0.939 | O 58% |
| 46 | 5.46 to 5.60 | 0.64 | 0.24 | 0.938 | O 59% |
| 47 | 5.53 to 5.67 | 0.59 | 0.17 | 0.936 | O 60% |
| 48 | 5.61 to 5.78 | 0.43 | 0.23 | 0.934 | O 56% |
| 49 | 5.70 to 5.87 | 0.44 | 0.17 | 0.932 | O 57% |
| 50 | 5.76 to 5.94 | 0.29 | 0.18 | 0.930 | O 56% |
| 51 | 5.85 to 6.04 | 0.22 | 0.18 | 0.928 | O 56% |
| 52 | 5.95 to 6.10 | 0.18 | 0.14 | 0.926 | O 54% |
| 53 | 6.03 to 6.25 | 0.10 | 0.15 | 0.924 | O 57% |
| 54 | 6.14 to 6.33 | 0.06 | 0.15 | 0.921 | O 62% |
| 55 | 6.24 to 6.45 | 0.14 | 0.21 | 0.918 | O 62% |
| 56 | 6.41 to 6.59 | 0.14 | 0.28 | 0.915 | O 64% |
| 57 | 6.50 to 6.73 | 0.13 | 0.20 | 0.912 | O 65% |
| 58 | 6.61 to 6.80 | 0.07 | 0.17 | 0.910 | O 64% |
| 59 | 6.71 to 6.93 | 0.15 | 0.16 | 0.907 | O 63% |
| 60 | 6.84 to 7.01 | 0.25 | 0.16 | 0.904 | O 63% |
| 61 | 6.96 to 7.12 | 0.36 | 0.15 | 0.901 | O 63% |
| 62 | 7.03 to 7.25 | 0.29 | 0.15 | 0.898 | O 63% |
| 63 | 7.18 to 7.44 | 0.24 | 0.14 | 0.893 | O 67% |
| 64 | 7.37 to 7.54 | 0.28 | 0.11 | 0.889 | O 69% |
| 65 | 7.47 to 7.64 | 0.30 | 0.11 | 0.887 | O 70% |
| 66 | 7.58 to 7.78 | 0.41 | 0.20 | 0.883 | O 73% |
| 67 | 7.71 to 7.94 | 0.42 | 0.17 | 0.879 | O 75% |
| 68 | 7.85 to 8.07 | 0.54 | 0.20 | 0.875 | O 70% |
| 69 | 7.99 to 8.21 | 0.46 | 0.24 | 0.871 | O 71% |
| 70 | 8.06 to 8.28 | 0.37 | 0.20 | 0.868 | O 71% |
| 71 | 8.21 to 8.45 | 0.29 | 0.22 | 0.865 | O 74% |
| 72 | 8.31 to 8.58 | 0.19 | 0.12 | 0.861 | O 80% |
| 73 | 8.40 to 8.75 | 0.11 | 0.12 | 0.857 | O 83% |
| 74 | 8.59 to 8.84 | 0.16 | 0.12 | 0.853 | O 83% |
| 75 | 8.75 to 8.97 | 0.17 | 0.12 | 0.848 | O 84% |
| 76 | 8.86 to 9.08 | 0.27 | 0.11 | 0.844 | O 84% |
| 77 | 8.99 to 9.17 | 0.30 | 0.13 | 0.841 | O 80% |
| 78 | 9.05 to 9.34 | 0.42 | 0.15 | 0.838 | O 79% |
| 79 | 9.19 to 9.41 | 0.39 | 0.11 | 0.835 | O 79% |
| 80 | 9.34 to 9.59 | 0.23 | 0.09 | 0.829 | O 81% |
| 81 | 9.48 to 9.76 | 0.31 | 0.14 | 0.824 | O 83% |
| 82 | 9.65 to 9.86 | 0.26 | 0.10 | 0.819 | O 82% |
| 83 | 9.75 to 9.97 | 0.23 | 0.11 | 0.816 | O 85% |
| 84 | 9.91 to 10.11 | 0.32 | 0.13 | 0.812 | O 86% |
| 85 | 10.02 to 10.23 | 0.35 | 0.13 | 0.807 | O 86% |
| 86 | 10.19 to 10.31 | 0.37 | 0.14 | 0.803 | O 88% |
| 87 | 10.25 to 10.45 | 0.40 | 0.12 | 0.800 | O 89% |
| 88 | 10.36 to 10.51 | 0.35 | 0.06 | 0.796 | O 90% |
| 89 | 10.48 to 10.70 | 0.51 | 0.12 | 0.792 | O 89% |
| 90 | 10.67 to 10.83 | 0.70 | 0.12 | 0.786 | O 88% |
| 91 | 10.78 to 11.05 | 0.78 | 0.08 | 0.780 | O 84% |
| 92 | 10.96 to 11.21 | 0.75 | 0.09 | 0.774 | O 86% |
| 93 | 11.20 to 11.38 | 0.63 | 0.08 | 0.767 | O 86% |
| 94 | 11.27 to 11.54 | 0.61 | 0.08 | 0.764 | O 86% |
| 95 | 11.48 to 11.69 | 0.57 | 0.10 | 0.757 | O 86% |
| 96 | 11.59 to 11.81 | 0.68 | 0.07 | 0.753 | O 85% |
| 97 | 11.82 to 12.06 | 0.79 | 0.07 | 0.745 | O 85% |
| 98 | 12.01 to 12.21 | 0.83 | 0.07 | 0.738 | O 83% |
| 99 | 12.20 to 12.34 | 0.82 | 0.05 | 0.733 | O 82% |
| 100 | 12.39 to 12.55 | 0.86 | 0.06 | 0.725 | O 84% |
| 101 | 12.50 to 12.64 | 0.89 | 0.06 | 0.721 | O 85% |
| 102 | 12.61 to 12.73 | 0.85 | 0.07 | 0.718 | O 86% |
| 103 | 12.67 to 12.85 | 0.79 | 0.08 | 0.714 | O 85% |
| 104 | 12.94 to 13.11 | 0.85 | 0.05 | 0.705 | O 83% |
| 105 | 13.08 to 13.22 | 0.77 | 0.05 | 0.700 | O 86% |
| 106 | 13.17 to 13.38 | 0.77 | 0.07 | 0.697 | O 86% |
| 107 | 13.30 to 13.47 | 0.86 | 0.04 | 0.692 | O 87% |
| 108 | 13.58 to 13.70 | 0.58 | 0.07 | 0.683 | O 87% |
| 109 | 13.72 to 13.85 | 0.55 | 0.10 | 0.677 | O 88% |
| 110 | 13.78 to 13.96 | 0.61 | 0.06 | 0.674 | O 86% |
| 111 | 13.99 to 14.09 | 0.46 | 0.06 | 0.668 | O 80% |
| 112 | 14.06 to 14.17 | 0.50 | 0.06 | 0.665 | O 80% |
| 113 | 14.57 to 14.73 | 0.55 | 0.04 | 0.645 | O 87% |
| 114 | 14.70 to 14.80 | 0.59 | 0.09 | 0.641 | O 87% |
| 115 | 14.79 to 14.89 | 0.43 | 0.06 | 0.638 | O 89% |
| 116 | 14.96 to 15.10 | 0.73 | 0.07 | 0.631 | O 84% |
| 117 | 15.05 to 15.17 | 0.66 | 0.06 | 0.628 | O 85% |
| 118 | 15.23 to 15.36 | 0.62 | 0.01 | 0.621 | O 86% |
| 119 | 16.05 to 16.50 | 1.50 | 0.74 | 0.582 | O 90% |
| 120 | 16.46 to 17.46 | 1.39 | 0.65 | 0.570 | O 89% |
| 121 | 17.27 to 17.62 | 1.03 | 0.38 | 0.539 | O 90% |
| 122 | 17.59 to 17.85 | 1.14 | 0.20 | 0.533 | O 93% |
| 123 | 17.75 to 18.09 | 1.51 | 0.12 | 0.526 | O 96% |
| 124 | 17.93 to 18.58 | 1.54 | 0.10 | 0.515 | O 97% |
| 125 | 18.54 to 18.86 | 1.30 | 0.10 | 0.499 | O 96% |
| 126 | 18.69 to 19.18 | 1.35 | 0.08 | 0.490 | O 96% |
| 127 | 19.16 to 19.82 | 1.22 | 0.08 | 0.467 | O 91% |
| 128 | 19.86 to 20.56 | 1.09 | 0.04 | 0.444 | O 90% |
| 129 | 20.75 to 21.35 | 0.70 | 0.07 | 0.416 | O 89% |
| 130 | 21.35 to 21.73 | 0.62 | 0.05 | 0.403 | O 88% |
| 131 | 21.58 to 21.95 | 0.61 | 0.07 | 0.396 | O 87% |
| 132 | 21.93 to 22.40 | 0.57 | 0.04 | 0.385 | O 87% |
| 133 | 22.19 to 22.51 | 0.51 | 0.03 | 0.379 | O 86% |
| 134 | 22.48 to 22.72 | 0.52 | 0.02 | 0.371 | O 86% |
| 135 | 22.79 to 24.76 | 0.57 | 0.07 | 0.321 | O 88% |
| 136 | 24.48 to 25.17 | 0.58 | 0.05 | 0.310 | O 88% |
| 137 | 24.92 to 25.71 | 0.52 | 0.07 | 0.297 | O 87% |
| 138 | 25.23 to 25.87 | 0.49 | 0.07 | 0.292 | O 87% |
| 139 | 25.70 to 26.07 | 0.37 | 0.02 | 0.282 | O 87% |
| 140 | 25.96 to 26.16 | 0.36 | 0.02 | 0.278 | O 89% |
| 141 | 26.14 to 26.43 | 0.33 | 0.02 | 0.270 | O 91% |
| 142 | 26.35 to 26.59 | 0.30 | 0.02 | 0.267 | O 91% |
| 143 | 26.52 to 27.12 | 0.30 | 0.02 | 0.256 | O 93% |
| 144 | 27.08 to 27.40 | 0.29 | 0.02 | 0.250 | O 94% |
| 145 | 27.35 to 27.71 | 0.30 | 0.02 | 0.244 | O 93% |
| 146 | 27.74 to 28.16 | 0.30 | 0.02 | 0.232 | O 94% |
| 147 | 28.07 to 28.83 | 0.37 | 0.04 | 0.222 | O 91% |
| 148 | 28.70 to 29.10 | 0.39 | 0.03 | 0.214 | O 91% |
| 149 | 29.08 to 29.46 | 0.46 | 0.04 | 0.207 | O 92% |
| 150 | 29.34 to 29.75 | 0.52 | 0.05 | 0.201 | O 94% |
| 151 | 29.69 to 29.95 | 0.55 | 0.04 | 0.196 | O 95% |
| 152 | 29.90 to 30.23 | 0.44 | 0.04 | 0.191 | O 94% |
| 153 | 30.31 to 30.58 | 0.27 | 0.02 | 0.185 | O 90% |
| 154 | 30.79 to 31.25 | 0.17 | 0.00 | 0.177 | O 91% |
| 155 | 47.30 to 47.32 | −0.01 | 0.00 | 0.030 | O 100% |
| 156 | 47.53 to 47.54 | 0.03 | 0.00 | 0.029 | O 100% |

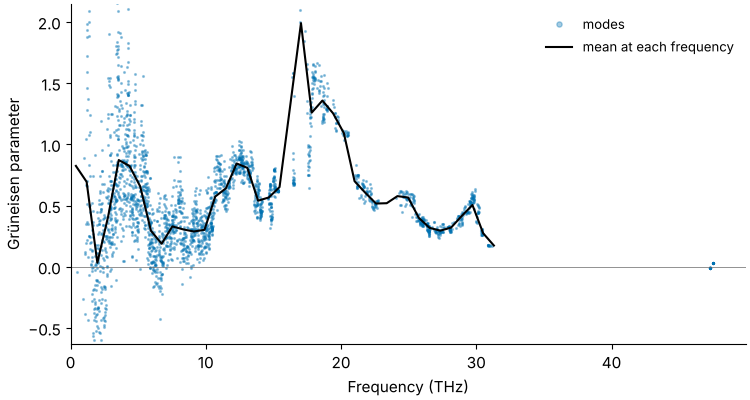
The volume Grüneisen parameters of 2,500 modes of S2 picked at random from the mesh, of which 20 lie outside the plot. A positive one softens as the crystal swells. Modes with a negative one hold 7.9% of the heat capacity at 300 K.

#### Expansion to first order

Warming at a fixed cell builds up a thermal pressure, positive in compression, whose slope with temperature is Σ c·γᵢ/V over the modes, where c is a mode's heat capacity. Letting the cell yield turns that into α = S·Σ c·γ/V. At 300 K, Cv = 2.2122 k per atom and V = 13.703 Å³ per atom, so Cv/V = 2.2289 MPa/K.

| Direction | γ, weighted by heat capacity | Thermal pressure's slope (MPa/K) | α (10⁻⁶/K) |
| --- | --- | --- | --- |
| xx | 0.699 | 1.559 | 9.14 |
| yy | 0.539 | 1.202 | 6.35 |
| zz | 0.370 | 0.824 | −0.31 |
| yz | −0.087 | −0.194 | −5.62 |
| xz | 0.147 | 0.328 | 6.42 |
| xy | −0.124 | −0.276 | −8.48 |

The first three add up to a volume coefficient of 15.2×10⁻⁶/K, and the shears are engineering strains. The tensor's principal values are −1.6, 3.3, 13.5×10⁻⁶/K. Zero-point motion alone swells the static cell by 0.58% in volume. The heat capacity at constant pressure adds T·V·α·C·α, which is 0.0081 k per atom at 300 K.

| T (K) | γ = αBV/Cv | α along a (10⁻⁶/K) | along b | along c | α volume | Volume over the static one (%) | Cp (J/(K mol of atoms)) |
| --- | --- | --- | --- | --- | --- | --- | --- |
| 30 | 0.404 | 1.32 | 0.96 | −1.63 | 0.96 | 0.580 | 1.509 |
| 40 | 0.453 | 2.14 | 1.24 | −2.03 | 1.82 | 0.582 | 2.555 |
| 50 | 0.482 | 2.91 | 1.42 | −2.23 | 2.76 | 0.584 | 3.644 |
| 75 | 0.499 | 4.43 | 1.78 | −2.33 | 4.90 | 0.594 | 6.265 |
| 100 | 0.497 | 5.50 | 2.17 | −2.24 | 6.69 | 0.608 | 8.582 |
| 125 | 0.497 | 6.32 | 2.60 | −2.07 | 8.25 | 0.627 | 10.572 |
| 150 | 0.501 | 6.97 | 3.04 | −1.85 | 9.64 | 0.649 | 12.264 |
| 200 | 0.512 | 7.95 | 3.83 | −1.36 | 11.99 | 0.704 | 14.943 |
| 250 | 0.520 | 8.64 | 4.48 | −0.92 | 13.80 | 0.768 | 16.940 |
| 300 | 0.526 | 9.14 | 4.98 | −0.54 | 15.18 | 0.841 | 18.460 |
| 350 | 0.529 | 9.51 | 5.36 | −0.25 | 16.22 | 0.919 | 19.634 |
| 400 | 0.530 | 9.78 | 5.65 | −0.01 | 17.02 | 1.003 | 20.551 |
| 450 | 0.531 | 9.99 | 5.88 | 0.17 | 17.64 | 1.089 | 21.277 |
| 500 | 0.531 | 10.16 | 6.05 | 0.32 | 18.12 | 1.179 | 21.858 |
| 600 | 0.531 | 10.39 | 6.30 | 0.53 | 18.80 | 1.364 | 22.716 |
| 700 | 0.531 | 10.54 | 6.47 | 0.67 | 19.25 | 1.554 | 23.307 |
| 800 | 0.531 | 10.64 | 6.58 | 0.77 | 19.56 | 1.748 | 23.732 |
| 900 | 0.530 | 10.71 | 6.66 | 0.84 | 19.78 | 1.945 | 24.050 |
| 1000 | 0.530 | 10.77 | 6.72 | 0.89 | 19.94 | 2.144 | 24.295 |

Under 30 K the mesh is too coarse for the few modes that count.

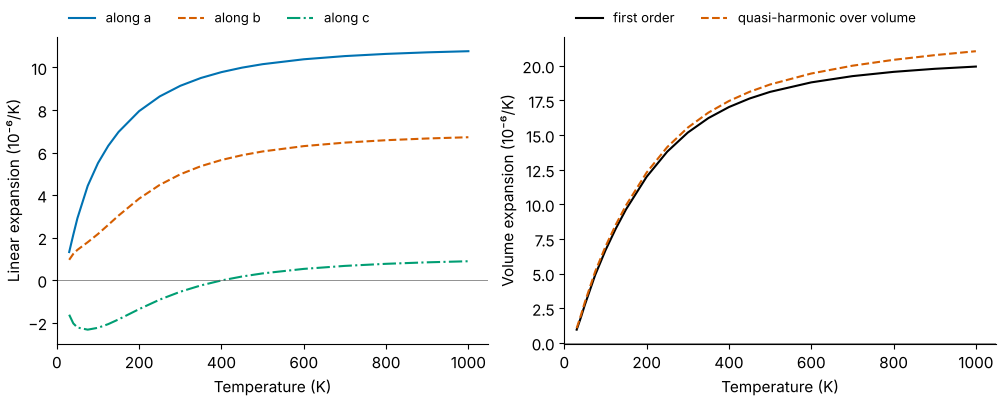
The coefficients of thermal expansion of S2, along the conventional cell's axes to first order (left) and of its volume (right). The quasi-harmonic curve ends where its least free energy leaves the volumes in the fit, or at 1,000 K.

#### The quasi-harmonic approximation over volume

At each of these volumes the cell's shape and the atoms were relaxed in the static potential, and the phonons were calculated again. Energies are in meV per atom, the static one being measured from the static minimum.

| Change (%) | Volume (Å³/atom) | Static energy | Static pressure (GPa) | Lowest mode (THz) | Mean (THz) | Phonons' free energy at 0 K | 300 K | 600 K | 900 K | In the fit |
| --- | --- | --- | --- | --- | --- | --- | --- | --- | --- | --- |
| −3.5 | 13.223 | 4.11 | 2.768 | 0.59i | 12.013 | 74.53 | 44.00 | −43.87 | −167.58 | yes |
| −2.0 | 13.429 | 1.33 | 1.566 | 0.60i | 11.922 | 73.96 | 43.21 | −45.15 | −169.40 | yes |
| −1.0 | 13.566 | 0.33 | 0.778 | 0.60i | 11.861 | 73.58 | 42.67 | −46.01 | −170.62 | yes |
| 0.0 | 13.703 | 0.00 | 0.000 | 0.60i | 11.799 | 73.20 | 42.13 | −46.89 | −171.88 | yes |
| 1.0 | 13.840 | 0.33 | −0.765 | 0.61i | 11.737 | 72.81 | 41.57 | −47.81 | −173.18 | yes |
| 2.0 | 13.977 | 1.31 | −1.517 | 0.63i | 11.675 | 72.43 | 40.99 | −48.75 | −174.53 | yes |
| 3.5 | 14.182 | 3.96 | −2.605 | 0.64i | 11.584 | 71.86 | 40.10 | −50.22 | −176.63 | yes |
| 5.0 | 14.388 | 7.95 | −3.611 | 0.65i | 11.501 | 71.35 | 39.28 | −51.58 | −178.59 | yes |
| 7.0 | 14.662 | 15.15 | −4.777 | 0.67i | 11.416 | 70.82 | 38.36 | −53.17 | −180.88 | yes |
| 9.5 | 15.005 | 26.73 | −6.007 | 0.70i | 11.326 | 70.26 | 37.19 | −55.25 | −183.93 | yes |

Modes that are imaginary or under 0.1 THz are left out of the sums, and take their entropy with them. So the fit uses the longest run of volumes round the static one in which a real lowest mode keeps a third of its frequency, the share that is left out changes by under 0.05%, the cell relaxed, and the results lie on smooth curves.

The static energy is fitted by a third-order Birch–Murnaghan curve, which gives the calculated pressures within 0.14 GPa, and the phonons' free energy by a parabola, which misses it at 300 K by at most 0.097 meV per atom. Their sum F is least at the equilibrium volume. There B = V·∂²F/∂V², α = (∂s/∂V)/B with s the entropy, and Cp = Cv + T·V·B·α².

| T (K) | Volume (Å³/atom) | B (GPa) | α volume (10⁻⁶/K) | The same to first order | Cp (J/(K mol of atoms)) |
| --- | --- | --- | --- | --- | --- |
| 0 | 13.7737 | 78.5 | 0.0 | 0.0 | 0.000 |
| 50 | 13.7742 | 78.5 | 3.0 | 2.8 | 3.660 |
| 75 | 13.7755 | 78.3 | 5.1 | 4.9 | 6.282 |
| 100 | 13.7777 | 78.2 | 7.0 | 6.7 | 8.602 |
| 125 | 13.7804 | 78.0 | 8.5 | 8.2 | 10.595 |
| 150 | 13.7835 | 77.9 | 9.9 | 9.6 | 12.289 |
| 200 | 13.7911 | 77.6 | 12.3 | 12.0 | 14.969 |
| 250 | 13.8004 | 77.3 | 14.1 | 13.8 | 16.965 |
| 300 | 13.8107 | 77.0 | 15.5 | 15.2 | 18.481 |
| 350 | 13.8218 | 76.7 | 16.6 | 16.2 | 19.650 |
| 400 | 13.8334 | 76.5 | 17.5 | 17.0 | 20.562 |
| 450 | 13.8459 | 76.2 | 18.1 | 17.6 | 21.282 |
| 500 | 13.8588 | 75.9 | 18.7 | 18.1 | 21.858 |
| 600 | 13.8850 | 75.4 | 19.4 | 18.8 | 22.705 |
| 700 | 13.9127 | 74.9 | 20.0 | 19.3 | 23.287 |
| 800 | 13.9407 | 74.4 | 20.4 | 19.6 | 23.704 |
| 900 | 13.9692 | 74.0 | 20.8 | 19.8 | 24.014 |
| 1000 | 13.9986 | 73.5 | 21.1 | 19.9 | 24.254 |

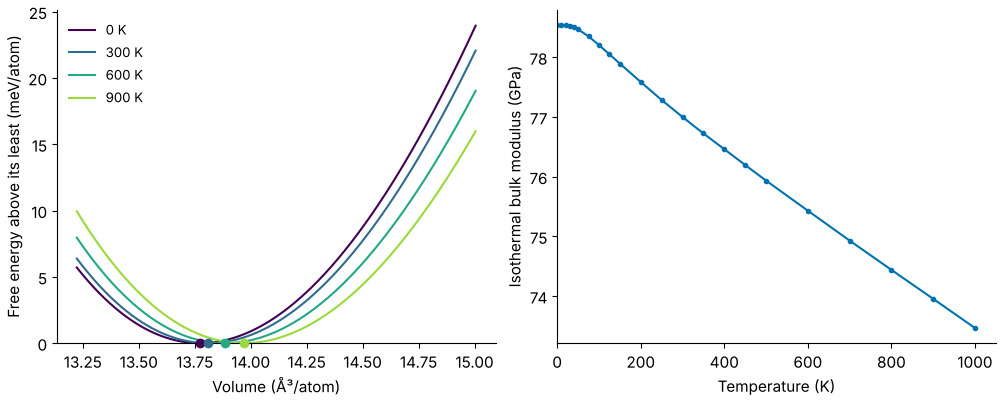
The fitted quasi-harmonic free energy of S2 against volume, each curve measured from its own lowest value, with a dot on each minimum that lies inside the range (left). The bulk modulus is the curvature at the minimum (right).

#### Error bars

The first-order calculation was repeated with a supercell of 1352 atoms, a mesh of 6×4×4 and strains of ±1.0%. Its lowest mode is 0.73i THz. At 300 K the two runs give the following.

| Run | α along a (10⁻⁶/K) | along b | along c | α volume | γ = αBV/Cv | Static B (GPa) | Cp (J/(K mol of atoms)) | Entropy (J/(K mol of atoms)) |
| --- | --- | --- | --- | --- | --- | --- | --- | --- |
| Main | 9.14 | 4.98 | −0.54 | 15.18 | 0.53 | 77.18 | 18.46 | 20.87 |
| Repeated | 9.19 | 5.09 | −0.63 | 15.32 | 0.53 | 77.16 | 18.46 | 20.89 |

The fit over volume was repeated without an outer volume.

| Fit | B (GPa) | α volume (10⁻⁶/K) |
| --- | --- | --- |
| All volumes | 77.00 | 15.54 |
| Without the smallest | 79.28 | 15.32 |
| Without the largest | 76.20 | 15.70 |

| Value | Source | Arithmetic | Change |
| --- | --- | --- | --- |
| Volume expansion, first order (10⁻⁶/K) | supercell, mesh and strain | 15.32 − 15.18 | 0.14 |
| Volume expansion, first order (10⁻⁶/K) | the two theories | 15.54 − 15.18 | 0.36 |
| Volume expansion, quasi-harmonic over volume (10⁻⁶/K) | the two theories | 15.18 − 15.54 | −0.36 |
| Volume expansion, quasi-harmonic over volume (10⁻⁶/K) | the fit's range | 15.32 − 15.54 | −0.22 |
| Grüneisen parameter, αBV/Cv | supercell, mesh and strain | 0.53 − 0.53 | 0.00 |
| Grüneisen parameter, αBV/Cv | the two theories | 0.36 × 0.0346, which is BV/Cv in 10⁶ K | 0.01 |
| Cp (J/(K mol of atoms)) | supercell, mesh and strain | 18.46 − 18.46 | 0.00 |
| Cp (J/(K mol of atoms)) | the expansion's bar | 2 × 0.39/18.46 × 0.07, which is Cp − Cv; 18.46 is the sum of the principal expansions without their signs | 0.00 |
| Vibrational entropy (J/(K mol of atoms)) | supercell, mesh and strain | 20.89 − 20.87 | 0.02 |
| Static bulk modulus (GPa) | supercell, mesh and strain | 77.16 − 77.18 | −0.02 |
| Bulk modulus, quasi-harmonic over volume (GPa) | the fit's range | 79.28 − 77.00 | 2.28 |

A value's bar is the root of the sum of the squares of its changes, and at least one in the last place that is printed.

### The polymorph's values

| At 300 K | Value | Error bar | The bar covers |
| --- | --- | --- | --- |
| Volume expansion, first order (10⁻⁶/K) | 15.2 | ±0.4 | supercell, mesh and strain; the two theories |
| Volume expansion, quasi-harmonic over volume (10⁻⁶/K) | 15.5 | ±0.4 | the two theories; the fit's range |
| Grüneisen parameter, αBV/Cv | 0.53 | ±0.01 | supercell, mesh and strain; the two theories |
| Cp (J/(K mol of atoms)) | 18.46 | ±0.01 | supercell, mesh and strain; the expansion's bar |
| Vibrational entropy (J/(K mol of atoms)) | 20.87 | ±0.02 | supercell, mesh and strain |
| Static bulk modulus (GPa) | 77.2 | ±0.1 | supercell, mesh and strain |
| Bulk modulus, quasi-harmonic over volume (GPa) | 77.0 | ±2.3 | the fit's range |
| Cp (J/(g K)) | 0.380 | ±0.001 | supercell, mesh and strain; the expansion's bar |
| Debye temperature of the hot limit, from the mean square frequency (K) | 921 | not calculated | nothing |

The linear expansion of S2 at 300 K, to first order and in 10⁻⁶/K, is:

| Run | Along a | Along b | Along c | Least principal value | Middle | Greatest |
| --- | --- | --- | --- | --- | --- | --- |
| Main | 9.1 | 5.0 | −0.5 | −1.6 | 3.3 | 13.5 |
| Repeated with other settings | 9.2 | 5.1 | −0.6 | −1.7 | 3.2 | 13.8 |

As a test, six supercells were drawn from the harmonic phonons' own distribution of displacements, with zero-point motion. This is the rms force that the harmonic constants miss in them, as a share of the whole, at the first of 100, 300 and 600 K where it passes 40%. The test's supercell is smaller than the phonons', and has harmonic constants of its own. A large share need not shift an element's mean frequency much.

| T (K) | All atoms of S2 | O | Se | Ta |
| --- | --- | --- | --- | --- |
| 300 | 47% | 56% | 22% | 24% |

No bar covers anharmonicity beyond the quasi-harmonic level or the functional's error. With the force constants interpolated between the supercell's own wave vectors, S2 has imaginary modes down to 0.83i THz, which are left out of any sum that meets them. At q = (0, 0, −1/5) in the conventional cell's reciprocal axes, interpolation gives 0.83i THz, and a supercell that holds that wave vector gives 0.49 THz. So that mode is an artefact of the interpolation. False softness tends to overstate the atoms' thermal motion, and makes other values that hang on the lowest modes less sure. The potential has no spins, so magnetic order, its heat capacity and its coupling to the lattice are left out. In S2 47% of the rms force at 300 K isn't harmonic, so its values at that temperature and above are rough. No separate long-range electric term is added to the phonons, so the splitting of longitudinal from transverse optical modes is missing at Γ and rough near it. Values above room temperature assume that the phase survives.

## Thermal conductivity of the lattice of polymorph S2

The phonons here are calculated in the learned interatomic potential that was used for the structure search.

Phonons carry heat in two ways. Each mode travels as a particle until it is scattered, which gives κ = Σ c·v·v·τ/V from its heat capacity c, group velocity v and lifetime τ. Where branches lie closer together than their widths, heat also passes between them like a wave. That second part, the coherence, comes from the terms of the Green–Kubo formula that join two different branches at one wave vector, each weighted by a Lorentzian of their difference in frequency with the sum of their widths. It is negligible in simple crystals, but its share grows with temperature, and it can dominate in large or soft cells. Both need the modes' widths, and so the cubic part of the energy.

### Polymorph S2

The structure (52 atoms in the primitive cell) is at rest in the potential, and its harmonic constants come from a supercell of 2964 atoms.

#### How anharmonic it is

Six supercells were drawn at each temperature from the harmonic phonons' own distribution of displacements, with zero-point motion and without modes under 0.3 THz. The measure is the rms of the force that the harmonic constants miss, over the rms of the whole force. The test's supercell is smaller than the phonons', and has harmonic constants of its own. Perturbation theory is taken here to be rough where that passes 0.4.

| T (K) | All atoms | O | Se | Ta |
| --- | --- | --- | --- | --- |
| 100 | 0.299 | 0.339 | 0.184 | 0.221 |
| 300 | 0.473 | 0.557 | 0.220 | 0.243 |
| 600 | 0.558 | 0.649 | 0.303 | 0.300 |

#### Third-order force constants

Each atom of the primitive cell was moved by ±0.03 Å along each axis, together with each atom within 5.25 Å of it, in a supercell of 156 atoms. That took 84,600 supercells. From the force F on a third atom, Φ = −[F(+,+) − F(+,−) − F(−,+) + F(−,−)]/(4h²), where h is the step. The constants were kept for the 52,210 ordered sets of three atoms, the first in the primitive cell, that all lie within that range of one another. They should not depend on the order of the three, and averaging over the orders changed them by 0.24%. They should also sum to zero over any one atom, since moving the whole crystal costs nothing. The cut-off breaks that rule slightly, and restoring it changed them by 1.36%.

#### Widths

A mode decays into two others, or merges with one, at a rate given by the golden rule, and its width is that rate over 2π. The sum runs over a mesh of 80 wave vectors, of which 42 are distinct, with tetrahedra for the conservation of energy. Natural isotopes add a width that doesn't depend on temperature. Widths here are full widths in THz, and a lifetime is τ = 1/(2π × width). These are the optical modes at Γ. The rule fails for a mode that is wider than its frequency, and overstates the isotopes' width in a flat branch. No separate long-range electric term is added to the phonons, so the splitting of longitudinal from transverse optical modes is missing at Γ and rough near it.

| Mode | THz | Width at 100 K | 300 K | 600 K | From isotopes | Lifetime at 300 K (ps) |
| --- | --- | --- | --- | --- | --- | --- |
| 4 | 1.30 | 0.0311 | 0.1043 | 0.2113 | 0.0001 | 1.53 |
| 5 | 1.54 | 0.0135 | 0.0502 | 0.1035 | 0.0001 | 3.17 |
| 6 | 1.87 | 0.0128 | 0.0486 | 0.1003 | 0.0000 | 3.27 |
| 7 | 1.97 | 0.0136 | 0.0525 | 0.1089 | 0.0001 | 3.03 |
| 8 | 2.03 | 0.0196 | 0.0717 | 0.1473 | 0.0004 | 2.21 |
| 9 | 2.16 | 0.0202 | 0.0733 | 0.1505 | 0.0002 | 2.17 |
| 10 | 2.24 | 0.0176 | 0.0634 | 0.1304 | 0.0001 | 2.50 |
| 11 | 2.41 | 0.0229 | 0.0856 | 0.1770 | 0.0002 | 1.86 |
| 12 | 2.49 | 0.0393 | 0.1325 | 0.2699 | 0.0002 | 1.20 |
| 13 | 2.59 | 0.0362 | 0.1246 | 0.2550 | 0.0002 | 1.28 |
| 14 | 2.64 | 0.0336 | 0.1161 | 0.2376 | 0.0002 | 1.37 |
| 15 | 2.85 | 0.0182 | 0.0661 | 0.1358 | 0.0009 | 2.37 |
| 16 | 2.90 | 0.0256 | 0.0910 | 0.1873 | 0.0001 | 1.75 |
| 17 | 2.99 | 0.0327 | 0.1158 | 0.2377 | 0.0001 | 1.37 |
| 18 | 3.04 | 0.0235 | 0.0856 | 0.1766 | 0.0008 | 1.84 |
| 19 | 3.18 | 0.0303 | 0.1143 | 0.2368 | 0.0001 | 1.39 |
| 20 | 3.22 | 0.0362 | 0.1333 | 0.2756 | 0.0002 | 1.19 |
| 21 | 3.32 | 0.0322 | 0.1176 | 0.2426 | 0.0005 | 1.35 |
| 22 | 3.37 | 0.0202 | 0.0832 | 0.1749 | 0.0004 | 1.90 |
| 23 | 3.48 | 0.0337 | 0.1123 | 0.2282 | 0.0031 | 1.38 |
| 24 | 3.50 | 0.0260 | 0.0988 | 0.2058 | 0.0003 | 1.60 |
| 25 | 3.68 | 0.0311 | 0.1056 | 0.2154 | 0.0007 | 1.50 |
| 26 | 3.82 | 0.0254 | 0.0955 | 0.1987 | 0.0006 | 1.66 |
| 27 | 3.87 | 0.0347 | 0.1321 | 0.2760 | 0.0002 | 1.20 |
| 28 | 3.90 | 0.0279 | 0.1104 | 0.2326 | 0.0001 | 1.44 |
| 29 | 3.92 | 0.0367 | 0.1349 | 0.2792 | 0.0004 | 1.18 |
| 30 | 4.13 | 0.0295 | 0.1153 | 0.2418 | 0.0013 | 1.36 |
| 31 | 4.19 | 0.0383 | 0.1287 | 0.2633 | 0.0007 | 1.23 |
| 32 | 4.27 | 0.0497 | 0.1660 | 0.3385 | 0.0017 | 0.949 |
| 33 | 4.37 | 0.0305 | 0.1113 | 0.2314 | 0.0010 | 1.42 |
| 34 | 4.44 | 0.0392 | 0.1511 | 0.3156 | 0.0009 | 1.05 |
| 35 | 4.57 | 0.0402 | 0.1416 | 0.2927 | 0.0002 | 1.12 |
| 36 | 4.63 | 0.0459 | 0.1569 | 0.3224 | 0.0005 | 1.01 |
| 37 | 4.65 | 0.0420 | 0.1420 | 0.2916 | 0.0006 | 1.12 |
| 38 | 4.75 | 0.0327 | 0.1268 | 0.2661 | 0.0009 | 1.25 |
| 39 | 4.83 | 0.0359 | 0.1295 | 0.2690 | 0.0006 | 1.22 |
| 40 | 4.89 | 0.0331 | 0.1217 | 0.2553 | 0.0002 | 1.31 |
| 41 | 4.97 | 0.0427 | 0.1551 | 0.3232 | 0.0026 | 1.01 |
| 42 | 5.05 | 0.0459 | 0.1617 | 0.3346 | 0.0006 | 0.981 |
| 43 | 5.19 | 0.0478 | 0.1628 | 0.3361 | 0.0010 | 0.972 |
| 44 | 5.34 | 0.0410 | 0.1472 | 0.3065 | 0.0015 | 1.07 |
| 45 | 5.39 | 0.0407 | 0.1534 | 0.3210 | 0.0006 | 1.03 |
| 46 | 5.52 | 0.0616 | 0.2003 | 0.4096 | 0.0014 | 0.789 |
| 47 | 5.57 | 0.0479 | 0.1650 | 0.3415 | 0.0006 | 0.961 |
| 48 | 5.62 | 0.0525 | 0.1794 | 0.3723 | 0.0009 | 0.883 |
| 49 | 5.66 | 0.0378 | 0.1356 | 0.2856 | 0.0004 | 1.17 |
| 50 | 5.85 | 0.0652 | 0.2116 | 0.4329 | 0.0007 | 0.750 |
| 51 | 5.88 | 0.0514 | 0.1817 | 0.3785 | 0.0006 | 0.873 |
| 52 | 5.97 | 0.0389 | 0.1417 | 0.2963 | 0.0002 | 1.12 |
| 53 | 6.03 | 0.0430 | 0.1594 | 0.3341 | 0.0010 | 0.993 |
| 54 | 6.26 | 0.0549 | 0.1902 | 0.3946 | 0.0006 | 0.834 |
| 55 | 6.34 | 0.0630 | 0.2213 | 0.4630 | 0.0004 | 0.718 |
| 56 | 6.38 | 0.0463 | 0.1664 | 0.3473 | 0.0005 | 0.954 |
| 57 | 6.52 | 0.0619 | 0.2102 | 0.4354 | 0.0007 | 0.755 |
| 58 | 6.60 | 0.0415 | 0.1605 | 0.3401 | 0.0005 | 0.988 |
| 59 | 6.74 | 0.0511 | 0.1742 | 0.3619 | 0.0004 | 0.912 |
| 60 | 6.87 | 0.0693 | 0.2281 | 0.4687 | 0.0010 | 0.695 |
| 61 | 6.96 | 0.0607 | 0.2110 | 0.4450 | 0.0007 | 0.751 |
| 62 | 7.14 | 0.0715 | 0.2373 | 0.4903 | 0.0011 | 0.668 |
| 63 | 7.31 | 0.0756 | 0.2616 | 0.5482 | 0.0012 | 0.606 |
| 64 | 7.44 | 0.0685 | 0.2155 | 0.4450 | 0.0041 | 0.725 |
| 65 | 7.54 | 0.0719 | 0.2391 | 0.5007 | 0.0010 | 0.663 |
| 66 | 7.64 | 0.0624 | 0.2073 | 0.4327 | 0.0002 | 0.767 |
| 67 | 7.74 | 0.0544 | 0.1921 | 0.4045 | 0.0003 | 0.827 |
| 68 | 7.88 | 0.0620 | 0.2088 | 0.4354 | 0.0005 | 0.760 |
| 69 | 8.12 | 0.0830 | 0.2585 | 0.5309 | 0.0019 | 0.611 |
| 70 | 8.14 | 0.0866 | 0.2742 | 0.5657 | 0.0015 | 0.577 |
| 71 | 8.29 | 0.0961 | 0.2923 | 0.5983 | 0.0011 | 0.543 |
| 72 | 8.37 | 0.0768 | 0.2512 | 0.5230 | 0.0006 | 0.632 |
| 73 | 8.62 | 0.0661 | 0.2075 | 0.4303 | 0.0011 | 0.763 |
| 74 | 8.72 | 0.0967 | 0.2950 | 0.6046 | 0.0007 | 0.538 |
| 75 | 8.76 | 0.0806 | 0.2516 | 0.5178 | 0.0015 | 0.629 |
| 76 | 9.02 | 0.0809 | 0.2388 | 0.4898 | 0.0035 | 0.657 |
| 77 | 9.08 | 0.0777 | 0.2311 | 0.4735 | 0.0012 | 0.685 |
| 78 | 9.20 | 0.0998 | 0.2900 | 0.6000 | 0.0029 | 0.543 |
| 79 | 9.29 | 0.0810 | 0.2491 | 0.5154 | 0.0024 | 0.633 |
| 80 | 9.44 | 0.0672 | 0.1966 | 0.4012 | 0.0013 | 0.804 |
| 81 | 9.67 | 0.0759 | 0.2305 | 0.4751 | 0.0008 | 0.688 |
| 82 | 9.78 | 0.0689 | 0.2079 | 0.4273 | 0.0020 | 0.758 |
| 83 | 9.82 | 0.0791 | 0.2248 | 0.4598 | 0.0010 | 0.705 |
| 84 | 9.95 | 0.0705 | 0.2045 | 0.4191 | 0.0001 | 0.778 |
| 85 | 10.02 | 0.0848 | 0.2507 | 0.5142 | 0.0013 | 0.632 |
| 86 | 10.21 | 0.0569 | 0.1662 | 0.3410 | 0.0008 | 0.953 |
| 87 | 10.34 | 0.1034 | 0.2990 | 0.6144 | 0.0009 | 0.531 |
| 88 | 10.41 | 0.0797 | 0.2209 | 0.4470 | 0.0009 | 0.717 |
| 89 | 10.49 | 0.0781 | 0.2176 | 0.4448 | 0.0004 | 0.730 |
| 90 | 10.69 | 0.1052 | 0.2915 | 0.5982 | 0.0008 | 0.545 |
| 91 | 10.83 | 0.1011 | 0.2976 | 0.6225 | 0.0006 | 0.534 |
| 92 | 11.05 | 0.1124 | 0.3044 | 0.6212 | 0.0008 | 0.521 |
| 93 | 11.28 | 0.0880 | 0.2444 | 0.5080 | 0.0025 | 0.645 |
| 94 | 11.39 | 0.0991 | 0.2654 | 0.5442 | 0.0013 | 0.597 |
| 95 | 11.62 | 0.1137 | 0.3082 | 0.6425 | 0.0015 | 0.514 |
| 96 | 11.66 | 0.0918 | 0.2503 | 0.5165 | 0.0008 | 0.634 |
| 97 | 11.85 | 0.0891 | 0.2465 | 0.5167 | 0.0002 | 0.645 |
| 98 | 12.15 | 0.0940 | 0.2674 | 0.5710 | 0.0009 | 0.593 |
| 99 | 12.23 | 0.1251 | 0.3234 | 0.6569 | 0.0096 | 0.478 |
| 100 | 12.35 | 0.1207 | 0.3182 | 0.6473 | 0.0000 | 0.500 |
| 101 | 12.50 | 0.1217 | 0.3262 | 0.6838 | 0.0067 | 0.478 |
| 102 | 12.60 | 0.1217 | 0.3418 | 0.7253 | 0.0049 | 0.459 |
| 103 | 12.68 | 0.1331 | 0.3281 | 0.6640 | 0.0105 | 0.470 |
| 104 | 13.04 | 0.1154 | 0.2929 | 0.5939 | 0.0044 | 0.535 |
| 105 | 13.09 | 0.1144 | 0.2956 | 0.5984 | 0.0007 | 0.537 |
| 106 | 13.16 | 0.1658 | 0.4036 | 0.8091 | 0.0067 | 0.388 |
| 107 | 13.40 | 0.1353 | 0.3312 | 0.6649 | 0.0174 | 0.457 |
| 108 | 13.63 | 0.0960 | 0.2573 | 0.5300 | 0.0175 | 0.579 |
| 109 | 13.75 | 0.1306 | 0.3222 | 0.6512 | 0.0054 | 0.486 |
| 110 | 13.82 | 0.1227 | 0.3659 | 0.8085 | 0.0066 | 0.427 |
| 111 | 14.03 | 0.1275 | 0.2948 | 0.5919 | 0.0384 | 0.478 |
| 112 | 14.10 | 0.1306 | 0.3073 | 0.6187 | 0.0369 | 0.462 |
| 113 | 14.65 | 0.1179 | 0.2819 | 0.5650 | 0.0118 | 0.542 |
| 114 | 14.72 | 0.1100 | 0.2711 | 0.5467 | 0.0029 | 0.581 |
| 115 | 14.78 | 0.0958 | 0.2295 | 0.4692 | 0.0099 | 0.665 |
| 116 | 14.97 | 0.1314 | 0.2993 | 0.5941 | 0.0011 | 0.530 |
| 117 | 15.10 | 0.1419 | 0.3401 | 0.6821 | 0.0296 | 0.431 |
| 118 | 15.22 | 0.1536 | 0.3856 | 0.7787 | 0.0000 | 0.413 |
| 119 | 16.20 | 0.1963 | 0.5090 | 1.0392 | 0.0027 | 0.311 |
| 120 | 16.48 | 0.1353 | 0.3039 | 0.5950 | 0.0943 | 0.400 |
| 121 | 17.58 | 0.1634 | 0.3935 | 0.7988 | 0.1058 | 0.319 |
| 122 | 17.69 | 0.2387 | 0.5697 | 1.1803 | 0.0177 | 0.271 |
| 123 | 17.96 | 0.2458 | 0.5596 | 1.1490 | 0.0218 | 0.274 |
| 124 | 18.31 | 0.2536 | 0.5483 | 1.0944 | 0.0028 | 0.289 |
| 125 | 18.60 | 0.2269 | 0.5390 | 1.1132 | 0.0000 | 0.295 |
| 126 | 18.64 | 0.2337 | 0.5426 | 1.1162 | 0.0091 | 0.288 |
| 127 | 19.11 | 0.2605 | 0.5790 | 1.1680 | 0.0010 | 0.274 |
| 128 | 19.80 | 0.2288 | 0.5354 | 1.0790 | 0.0008 | 0.297 |
| 129 | 20.61 | 0.2455 | 0.5153 | 0.9986 | 0.0000 | 0.309 |
| 130 | 21.35 | 0.1783 | 0.3739 | 0.7304 | 0.0000 | 0.426 |
| 131 | 21.66 | 0.2491 | 0.4928 | 0.9453 | 0.0078 | 0.318 |
| 132 | 21.93 | 0.1865 | 0.3733 | 0.7151 | 0.0012 | 0.425 |
| 133 | 22.40 | 0.2017 | 0.3865 | 0.7270 | 0.0283 | 0.384 |
| 134 | 22.58 | 0.2192 | 0.4145 | 0.7821 | 0.0226 | 0.364 |
| 135 | 22.72 | 0.2019 | 0.3826 | 0.7211 | 0.0243 | 0.391 |
| 136 | 24.47 | 0.2754 | 0.4850 | 0.8871 | 0.0055 | 0.324 |
| 137 | 25.39 | 0.2579 | 0.4201 | 0.7503 | 0.0160 | 0.365 |
| 138 | 25.59 | 0.1693 | 0.2955 | 0.5378 | 0.0082 | 0.524 |
| 139 | 25.91 | 0.1597 | 0.2674 | 0.4779 | 0.0105 | 0.573 |
| 140 | 26.09 | 0.1088 | 0.2026 | 0.3745 | 0.0165 | 0.727 |
| 141 | 26.15 | 0.1682 | 0.2848 | 0.5107 | 0.0157 | 0.530 |
| 142 | 26.33 | 0.1572 | 0.2651 | 0.4734 | 0.0087 | 0.581 |
| 143 | 26.52 | 0.3253 | 0.4827 | 0.8296 | 0.0733 | 0.286 |
| 144 | 27.11 | 0.1321 | 0.2449 | 0.4496 | 0.0012 | 0.647 |
| 145 | 27.42 | 0.1704 | 0.2831 | 0.5000 | 0.0118 | 0.540 |
| 146 | 27.73 | 0.1825 | 0.2980 | 0.5256 | 0.0000 | 0.534 |
| 147 | 28.07 | 0.1849 | 0.2992 | 0.5246 | 0.0548 | 0.450 |
| 148 | 28.92 | 0.3978 | 0.5649 | 0.9418 | 0.0122 | 0.276 |
| 149 | 29.16 | 0.3845 | 0.5266 | 0.8653 | 0.0099 | 0.297 |
| 150 | 29.56 | 0.4982 | 0.6728 | 1.0979 | 0.0140 | 0.232 |
| 151 | 29.87 | 0.4872 | 0.6648 | 1.0879 | 0.0034 | 0.238 |
| 152 | 29.90 | 0.3694 | 0.5154 | 0.8501 | 0.0009 | 0.308 |
| 153 | 30.43 | 0.3807 | 0.5238 | 0.8573 | 0.1690 | 0.230 |
| 154 | 30.88 | 0.4423 | 0.6064 | 0.9892 | 0.1354 | 0.215 |
| 155 | 47.30 | 0.0001 | 0.0001 | 0.0001 | the rule fails | none |
| 156 | 47.53 | 0.0001 | 0.0001 | 0.0001 | the rule fails | none |

Over the whole mesh at 300 K, with the branches numbered by frequency and the means weighted by heat capacity:

| Branch | Mean THz | Heat capacity (kJ/(m³ K)) | Mean speed (km/s) | Mean width (THz) | Particle conductivity (mW/(m K)) |
| --- | --- | --- | --- | --- | --- |
| 1 | 1.08 | 18.1 | 2.297 | 0.0571 | 1806.0 |
| 2 | 1.25 | 19.1 | 1.269 | 0.0397 | 169.3 |
| 3 | 1.42 | 19.1 | 0.897 | 0.0476 | 53.6 |
| 4 | 1.56 | 19.3 | 0.877 | 0.0433 | 36.5 |
| 5 | 1.68 | 19.3 | 0.893 | 0.0446 | 34.5 |
| 6 | 1.82 | 19.2 | 0.629 | 0.0471 | 10.6 |
| 7 | 1.93 | 19.2 | 0.667 | 0.0538 | 11.4 |
| 8 | 2.03 | 19.2 | 0.502 | 0.0570 | 6.1 |
| 9 | 2.14 | 19.2 | 0.473 | 0.0655 | 6.0 |
| 10 | 2.24 | 19.2 | 0.554 | 0.0695 | 6.3 |
| 11 | 2.34 | 19.2 | 0.552 | 0.0803 | 5.3 |
| 12 | 2.45 | 19.1 | 0.583 | 0.0924 | 5.7 |
| 13 | 2.56 | 19.1 | 0.479 | 0.0913 | 3.6 |
| 14 | 2.68 | 19.1 | 0.611 | 0.0913 | 6.7 |
| 15 | 2.79 | 19.1 | 0.377 | 0.0826 | 2.3 |
| 16 | 2.86 | 19.0 | 0.399 | 0.0864 | 2.5 |
| 17 | 2.94 | 19.0 | 0.417 | 0.0897 | 2.9 |
| 18 | 3.03 | 19.0 | 0.457 | 0.0948 | 3.4 |
| 19 | 3.15 | 19.0 | 0.497 | 0.0983 | 3.4 |
| 20 | 3.24 | 18.9 | 0.399 | 0.1029 | 2.2 |
| 21 | 3.32 | 18.9 | 0.385 | 0.1018 | 1.9 |
| 22 | 3.40 | 18.9 | 0.330 | 0.1107 | 1.2 |
| 23 | 3.48 | 18.9 | 0.307 | 0.1130 | 1.3 |
| 24 | 3.56 | 18.9 | 0.394 | 0.1077 | 2.1 |
| 25 | 3.65 | 18.8 | 0.413 | 0.1104 | 2.2 |
| 26 | 3.74 | 18.8 | 0.324 | 0.1182 | 1.2 |
| 27 | 3.84 | 18.8 | 0.450 | 0.1140 | 2.3 |
| 28 | 3.94 | 18.7 | 0.463 | 0.1069 | 2.7 |
| 29 | 4.03 | 18.7 | 0.392 | 0.1135 | 1.9 |
| 30 | 4.12 | 18.7 | 0.406 | 0.1187 | 1.7 |
| 31 | 4.21 | 18.7 | 0.331 | 0.1275 | 1.4 |
| 32 | 4.28 | 18.6 | 0.332 | 0.1312 | 1.2 |
| 33 | 4.37 | 18.6 | 0.293 | 0.1282 | 0.9 |
| 34 | 4.44 | 18.6 | 0.326 | 0.1260 | 1.1 |
| 35 | 4.52 | 18.6 | 0.317 | 0.1374 | 0.9 |
| 36 | 4.61 | 18.5 | 0.336 | 0.1398 | 1.0 |
| 37 | 4.68 | 18.5 | 0.341 | 0.1456 | 1.3 |
| 38 | 4.76 | 18.5 | 0.409 | 0.1479 | 1.6 |
| 39 | 4.84 | 18.4 | 0.427 | 0.1476 | 1.6 |
| 40 | 4.98 | 18.4 | 0.439 | 0.1499 | 1.7 |
| 41 | 5.09 | 18.3 | 0.429 | 0.1551 | 1.7 |
| 42 | 5.17 | 18.3 | 0.429 | 0.1511 | 1.5 |
| 43 | 5.27 | 18.3 | 0.324 | 0.1571 | 0.9 |
| 44 | 5.36 | 18.2 | 0.302 | 0.1560 | 0.7 |
| 45 | 5.43 | 18.2 | 0.385 | 0.1627 | 1.1 |
| 46 | 5.52 | 18.2 | 0.347 | 0.1742 | 0.8 |
| 47 | 5.60 | 18.1 | 0.267 | 0.1769 | 0.5 |
| 48 | 5.69 | 18.1 | 0.344 | 0.1638 | 0.9 |
| 49 | 5.77 | 18.1 | 0.313 | 0.1703 | 0.6 |
| 50 | 5.86 | 18.0 | 0.327 | 0.1655 | 0.8 |
| 51 | 5.93 | 18.0 | 0.360 | 0.1718 | 0.9 |
| 52 | 6.02 | 17.9 | 0.338 | 0.1686 | 0.9 |
| 53 | 6.13 | 17.9 | 0.437 | 0.1714 | 1.3 |
| 54 | 6.24 | 17.8 | 0.406 | 0.1864 | 1.1 |
| 55 | 6.37 | 17.8 | 0.387 | 0.1892 | 0.9 |
| 56 | 6.49 | 17.7 | 0.412 | 0.1951 | 1.0 |
| 57 | 6.59 | 17.7 | 0.455 | 0.2017 | 1.2 |
| 58 | 6.70 | 17.6 | 0.358 | 0.1940 | 0.8 |
| 59 | 6.81 | 17.6 | 0.394 | 0.1922 | 0.9 |
| 60 | 6.92 | 17.5 | 0.303 | 0.2063 | 0.5 |
| 61 | 7.04 | 17.5 | 0.378 | 0.2136 | 0.7 |
| 62 | 7.14 | 17.4 | 0.373 | 0.2168 | 0.8 |
| 63 | 7.32 | 17.3 | 0.480 | 0.2139 | 1.3 |
| 64 | 7.45 | 17.2 | 0.316 | 0.2195 | 0.5 |
| 65 | 7.56 | 17.2 | 0.319 | 0.2224 | 0.5 |
| 66 | 7.69 | 17.1 | 0.422 | 0.2385 | 0.8 |
| 67 | 7.83 | 17.0 | 0.411 | 0.2498 | 0.8 |
| 68 | 7.96 | 17.0 | 0.408 | 0.2499 | 0.7 |
| 69 | 8.09 | 16.9 | 0.401 | 0.2500 | 0.7 |
| 70 | 8.19 | 16.8 | 0.413 | 0.2517 | 0.8 |
| 71 | 8.31 | 16.8 | 0.349 | 0.2494 | 0.6 |
| 72 | 8.43 | 16.7 | 0.443 | 0.2413 | 0.9 |
| 73 | 8.58 | 16.6 | 0.501 | 0.2355 | 1.2 |
| 74 | 8.72 | 16.5 | 0.451 | 0.2421 | 0.9 |
| 75 | 8.85 | 16.4 | 0.352 | 0.2357 | 0.6 |
| 76 | 8.98 | 16.4 | 0.313 | 0.2401 | 0.4 |
| 77 | 9.10 | 16.3 | 0.286 | 0.2427 | 0.4 |
| 78 | 9.18 | 16.2 | 0.378 | 0.2453 | 0.7 |
| 79 | 9.29 | 16.2 | 0.315 | 0.2357 | 0.5 |
| 80 | 9.45 | 16.1 | 0.396 | 0.2300 | 0.8 |
| 81 | 9.61 | 16.0 | 0.408 | 0.2536 | 0.7 |
| 82 | 9.76 | 15.9 | 0.360 | 0.2405 | 0.6 |
| 83 | 9.87 | 15.8 | 0.347 | 0.2282 | 0.6 |
| 84 | 9.99 | 15.7 | 0.395 | 0.2267 | 0.7 |
| 85 | 10.13 | 15.6 | 0.388 | 0.2218 | 0.7 |
| 86 | 10.24 | 15.6 | 0.263 | 0.2144 | 0.3 |
| 87 | 10.35 | 15.5 | 0.321 | 0.2182 | 0.5 |
| 88 | 10.45 | 15.4 | 0.238 | 0.2118 | 0.3 |
| 89 | 10.58 | 15.3 | 0.415 | 0.2507 | 0.8 |
| 90 | 10.74 | 15.2 | 0.313 | 0.2820 | 0.3 |
| 91 | 10.92 | 15.1 | 0.459 | 0.2911 | 0.8 |
| 92 | 11.10 | 15.0 | 0.401 | 0.2957 | 0.6 |
| 93 | 11.29 | 14.9 | 0.331 | 0.2563 | 0.4 |
| 94 | 11.39 | 14.8 | 0.407 | 0.2794 | 0.6 |
| 95 | 11.58 | 14.7 | 0.460 | 0.2681 | 0.8 |
| 96 | 11.71 | 14.6 | 0.353 | 0.2812 | 0.4 |
| 97 | 11.93 | 14.4 | 0.356 | 0.2872 | 0.4 |
| 98 | 12.10 | 14.3 | 0.321 | 0.2858 | 0.3 |
| 99 | 12.26 | 14.2 | 0.273 | 0.2987 | 0.3 |
| 100 | 12.48 | 14.0 | 0.246 | 0.3215 | 0.2 |
| 101 | 12.58 | 14.0 | 0.248 | 0.3237 | 0.2 |
| 102 | 12.67 | 13.9 | 0.223 | 0.3199 | 0.1 |
| 103 | 12.77 | 13.8 | 0.302 | 0.2891 | 0.3 |
| 104 | 13.01 | 13.7 | 0.234 | 0.2914 | 0.2 |
| 105 | 13.15 | 13.6 | 0.234 | 0.3106 | 0.2 |
| 106 | 13.26 | 13.5 | 0.253 | 0.3564 | 0.2 |
| 107 | 13.39 | 13.4 | 0.242 | 0.3526 | 0.2 |
| 108 | 13.63 | 13.2 | 0.191 | 0.2611 | 0.1 |
| 109 | 13.78 | 13.1 | 0.205 | 0.3309 | 0.1 |
| 110 | 13.88 | 13.1 | 0.226 | 0.3246 | 0.1 |
| 111 | 14.04 | 12.9 | 0.162 | 0.3256 | 0.1 |
| 112 | 14.11 | 12.9 | 0.166 | 0.3265 | 0.1 |
| 113 | 14.65 | 12.5 | 0.256 | 0.3021 | 0.2 |
| 114 | 14.76 | 12.4 | 0.171 | 0.2930 | 0.1 |
| 115 | 14.85 | 12.4 | 0.124 | 0.2725 | 0.1 |
| 116 | 15.03 | 12.2 | 0.204 | 0.3281 | 0.1 |
| 117 | 15.11 | 12.2 | 0.179 | 0.3280 | 0.1 |
| 118 | 15.30 | 12.0 | 0.162 | 0.4017 | 0.0 |
| 119 | 16.36 | 11.3 | 0.805 | 0.4494 | 1.5 |
| 120 | 16.68 | 11.0 | 2.208 | 0.5108 | 8.4 |
| 121 | 17.54 | 10.4 | 0.680 | 0.5612 | 1.1 |
| 122 | 17.70 | 10.3 | 0.411 | 0.5349 | 0.2 |
| 123 | 17.90 | 10.2 | 0.466 | 0.5755 | 0.3 |
| 124 | 18.22 | 10.0 | 1.485 | 0.5909 | 2.9 |
| 125 | 18.68 | 9.7 | 0.477 | 0.5445 | 0.3 |
| 126 | 18.93 | 9.5 | 0.720 | 0.5330 | 0.7 |
| 127 | 19.61 | 9.0 | 0.951 | 0.5677 | 1.1 |
| 128 | 20.29 | 8.6 | 1.026 | 0.4717 | 1.5 |
| 129 | 21.15 | 8.1 | 0.671 | 0.4410 | 0.5 |
| 130 | 21.57 | 7.8 | 0.526 | 0.4476 | 0.4 |
| 131 | 21.80 | 7.7 | 0.537 | 0.4206 | 0.4 |
| 132 | 22.14 | 7.5 | 0.704 | 0.4177 | 0.7 |
| 133 | 22.36 | 7.3 | 0.507 | 0.4060 | 0.3 |
| 134 | 22.60 | 7.2 | 0.317 | 0.4197 | 0.1 |
| 135 | 24.37 | 6.2 | 1.697 | 0.4982 | 5.5 |
| 136 | 24.77 | 6.0 | 1.143 | 0.4544 | 1.2 |
| 137 | 25.27 | 5.8 | 1.085 | 0.3827 | 1.3 |
| 138 | 25.48 | 5.7 | 0.852 | 0.3972 | 0.8 |
| 139 | 25.86 | 5.5 | 0.409 | 0.3273 | 0.2 |
| 140 | 26.05 | 5.4 | 0.241 | 0.2983 | 0.1 |
| 141 | 26.37 | 5.2 | 0.235 | 0.6276 | 0.1 |
| 142 | 26.50 | 5.2 | 0.290 | 0.5348 | 0.1 |
| 143 | 26.94 | 5.0 | 0.727 | 0.2642 | 1.1 |
| 144 | 27.24 | 4.8 | 0.666 | 0.2638 | 0.7 |
| 145 | 27.49 | 4.7 | 0.519 | 0.3187 | 0.4 |
| 146 | 28.02 | 4.5 | 0.507 | 0.3624 | 0.3 |
| 147 | 28.49 | 4.3 | 1.320 | 0.3982 | 1.4 |
| 148 | 28.90 | 4.1 | 0.807 | 0.5266 | 0.4 |
| 149 | 29.25 | 4.0 | 0.687 | 0.6398 | 0.2 |
| 150 | 29.56 | 3.9 | 0.703 | 0.6778 | 0.2 |
| 151 | 29.81 | 3.8 | 0.412 | 0.6748 | 0.1 |
| 152 | 30.09 | 3.7 | 0.462 | 0.7500 | 0.1 |
| 153 | 30.43 | 3.6 | 0.378 | 0.6346 | 0.1 |
| 154 | 30.90 | 3.4 | 0.515 | 0.7318 | 0.1 |
| 155 | 47.31 | 0.6 | 0.030 | the rule fails | 0.0 |
| 156 | 47.53 | 0.6 | 0.023 | the rule fails | 0.0 |

The heat capacity comes to 2.23 MJ/(m³ K), and the last column to 2.29 W/(m K). The mean mode moves at 0.45 km/s and has a width of 0.22 THz, against a mean spacing between branches of 47.54/156 = 0.30 THz. Weighted by the particle conductivity, the median speed is 18.88 km/s, the median lifetime 7.6 ps and the median mean free path 137 nm.

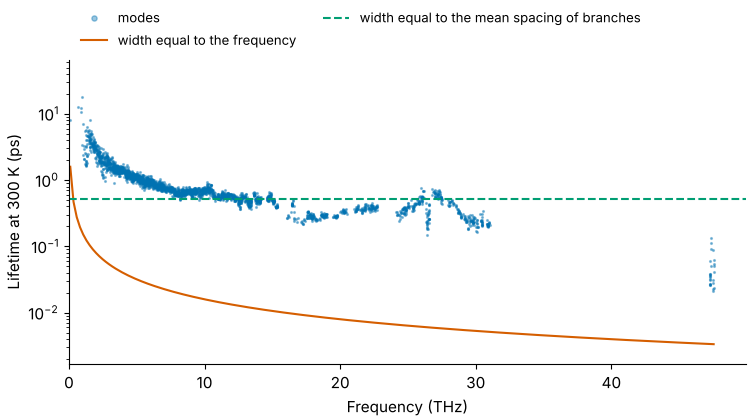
The lifetimes at 300 K of 2,500 modes of S2, picked at random from the mesh's distinct wave vectors. Modes below the dashed line overlap their neighbours, as do some above it where branches crowd. Below the solid line a mode would hardly oscillate, and none of those drawn lies there. The short lifetimes in flat branches from 47.3 THz up are probably artefacts of the rule for isotopes, which fails there.

#### The conductivity

Conductivities are in W/(m K). x, y and z are the Cartesian axes in which the conventional cell's unit vectors are a = (1.000, 0.000, 0.000), b = (0.174, 0.985, 0.000), c = (0.109, 0.206, 0.972).

| T (K) | xx | yy | zz | yz | xz | xy | Mean as particles | Mean between branches | Mean in total | Width ÷ frequency, capped at 100%, mean by heat capacity |
| --- | --- | --- | --- | --- | --- | --- | --- | --- | --- | --- |
| 50 | 25.357 | 10.486 | 38.397 | −11.941 | 23.972 | −10.739 | 24.676 | 0.071 | 24.747 | 0.3% |
| 100 | 8.804 | 4.011 | 13.040 | −3.887 | 7.851 | −3.456 | 8.399 | 0.220 | 8.618 | 0.9% |
| 150 | 5.447 | 2.690 | 7.932 | −2.267 | 4.612 | −1.977 | 5.004 | 0.353 | 5.357 | 1.4% |
| 200 | 4.075 | 2.170 | 5.838 | −1.593 | 3.257 | −1.355 | 3.572 | 0.456 | 4.028 | 1.8% |
| 300 | 2.898 | 1.749 | 4.027 | −0.992 | 2.058 | −0.803 | 2.290 | 0.601 | 2.891 | 2.7% |
| 400 | 2.379 | 1.577 | 3.220 | −0.714 | 1.516 | −0.552 | 1.696 | 0.695 | 2.392 | 3.6% |
| 500 | 2.087 | 1.484 | 2.762 | −0.552 | 1.207 | −0.408 | 1.351 | 0.760 | 2.111 | 4.5% |
| 600 | 1.900 | 1.427 | 2.466 | −0.445 | 1.008 | −0.316 | 1.123 | 0.808 | 1.931 | 5.4% |
| 750 | 1.718 | 1.375 | 2.179 | −0.339 | 0.813 | −0.226 | 0.897 | 0.860 | 1.757 | 6.7% |
| 900 | 1.601 | 1.345 | 1.992 | −0.268 | 0.685 | −0.166 | 0.747 | 0.899 | 1.646 | 8.0% |

At 300 K the principal values are 1.31, 1.39 and 5.98, and the terms between branches give 21% of the mean. From 300 to 600 K the mean goes as T to the power −0.58, where particles with a classical heat capacity would give −1. The value at 50 K hangs on few modes, and is the least sure.

With the heat capacity C, the mean conductivity gives the diffusivity κ/C, which sets how fast a change of temperature spreads, and the effusivity √(κC), which sets how much heat a surface takes up.

| T (K) | κ (W/(m K)) | C (MJ/(m³ K)) | Diffusivity (mm²/s) | Effusivity (W √s/(m² K)) |
| --- | --- | --- | --- | --- |
| 100 | 8.62 | 1.04 | 8.30 | 2990 |
| 300 | 2.89 | 2.23 | 1.30 | 2540 |
| 600 | 1.93 | 2.73 | 0.707 | 2300 |

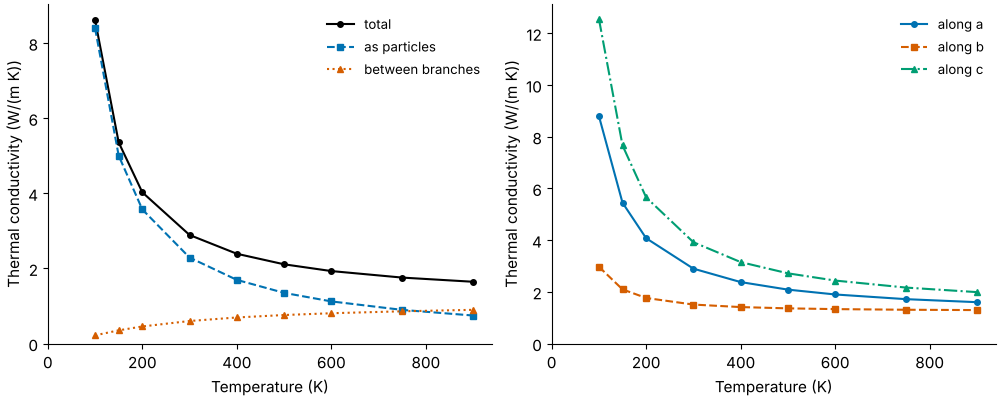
The lattice's thermal conductivity of S2, from the first run (on a mesh, with Lorentzian lines), as the mean over directions with its two parts (left), and in total along the conventional cell's axes (right).

#### Which phonons carry it

| Frequency (THz) | Particle conductivity at 300 K (mW/(m K)) |
| --- | --- |
| 0.00 to 2.38 | 2144.4 |
| 2.38 to 4.75 | 61.0 |
| 4.75 to 7.13 | 24.3 |
| 7.13 to 9.51 | 13.2 |
| 9.51 to 11.89 | 9.2 |
| 11.89 to 14.26 | 3.0 |
| 14.26 to 16.64 | 5.5 |
| 16.64 to 19.02 | 10.2 |
| 19.02 to 21.40 | 3.3 |
| 21.40 to 23.77 | 1.9 |
| 23.77 to 26.15 | 9.0 |
| 26.15 to 28.53 | 3.4 |
| 28.53 to 30.91 | 1.7 |
| 30.91 to 33.28 | 0.1 |
| 33.28 to 35.66 | 0.0 |
| 35.66 to 38.04 | 0.0 |
| 38.04 to 40.42 | 0.0 |
| 40.42 to 42.79 | 0.0 |
| 42.79 to 45.17 | 0.0 |
| 45.17 to 47.55 | 0.0 |

| Mean free path up to (nm) | Share of the particle conductivity |
| --- | --- |
| 0.24 | 0.5% |
| 0.48 | 2.0% |
| 0.96 | 4.3% |
| 1.9 | 6.4% |
| 3.9 | 8.9% |
| 7.7 | 11.0% |
| 15 | 14.1% |
| 31 | 17.0% |
| 62 | 25.2% |
| 124 | 30.1% |
| 247 | 30.1% |

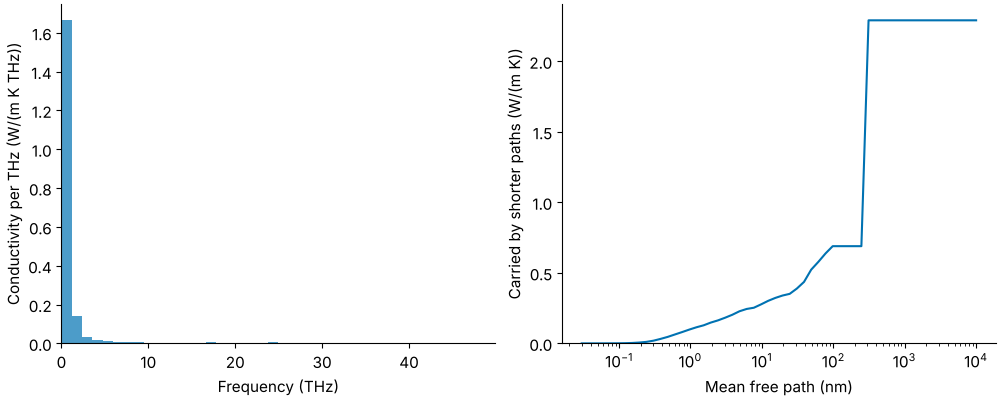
Which phonons of S2 carry the particle part of the conductivity at 300 K, by frequency (left) and accumulated over mean free path (right). Half of it comes from under 0.1 THz, and half from paths shorter than 137 nm.

Walls a distance L apart add a rate of about v/L to each mode. This is the mean conductivity with them, taking the terms between branches as unchanged, beside that of an isotopically pure crystal.

| T (K) | Large crystal | L = 10 nm | L = 30 nm | L = 100 nm | L = 1,000 nm | No isotopes |
| --- | --- | --- | --- | --- | --- | --- |
| 100 | 8.62 | 0.766 | 1.19 | 2.00 | 5.19 | 8.63 |
| 300 | 2.89 | 0.971 | 1.19 | 1.58 | 2.52 | 2.89 |
| 600 | 1.93 | 1.07 | 1.22 | 1.45 | 1.84 | 1.94 |

#### Convergence

At 300 K, as means over directions in W/(m K):

| Run | Wave vectors | Range of the constants (Å) | As particles | Between branches | Total |
| --- | --- | --- | --- | --- | --- |
| Main | 80 | 5.25 | 2.290 | 0.601 | 2.891 |
| Coarser mesh | 36 | 5.25 | 0.761 | 0.564 | 1.325 |
| Coarser mesh and shorter range | 36 | 4.31 | 0.850 | 0.567 | 1.417 |

The runs' differences give an error bar on the mean at 300 K. Where the finer mesh gives more, what a mesh misses is taken to go as its spacing.

| Source | Arithmetic | Change (W/(m K)) |
| --- | --- | --- |
| Mesh, carried on to an endless one | (2.891 − 1.325)/(∛(80/36) − 1) | 5.135 |
| Range of the constants | 1.417 − 1.325 | 0.092 |

The root of the sum of their squares is 5.136 W/(m K).

A finite mesh misses the longest sound waves, and relaxation times treat collisions that keep the crystal momentum as if they resisted the flow. Both tend to make the value too low, and leaving out four-phonon scattering and defects makes it too high.

### The polymorph's values

At 300 K the mean is 3 ± 5 W/(m K). That bar is the mean's alone, and covers the mesh and the range of the third-order constants, but those constants weren't tested against DFT for S2. It doesn't cover the harmonic supercell's size, four-phonon scattering, the shift of frequencies with temperature or defects, which may matter more.

At 300 K S2 conducts 2.90, 1.51 and 3.92 W/(m K) along its conventional axes a, b and c. Half of its particle part comes from mean free paths under 137 nm, and grains of 30 nm would bring the mean down to 1.19 W/(m K).

In S2 a coarser mesh changes the value at 300 K by −54%, so it isn't converged to better than that. In S2 a single mode and its images carry 70% of the particle part, which a finer mesh may change. With the force constants interpolated between the supercell's own wave vectors, S2 has imaginary modes down to 0.83i THz, which are left out of any sum that meets them. At q = (0, 0, −1/5) in the conventional cell's reciprocal axes, interpolation gives 0.83i THz, and a supercell that holds that wave vector gives 0.49 THz. So that mode is an artefact of the interpolation. False softness tends to overstate the atoms' thermal motion, and makes other values that hang on the lowest modes less sure. The potential has no spins, so magnetic order, its heat capacity and its coupling to the lattice are left out. In S2 47% of the rms force at 300 K isn't harmonic, so its values at that temperature and above are rough. No separate long-range electric term is added to the phonons, so the splitting of longitudinal from transverse optical modes is missing at Γ and rough near it. The values are for a perfect crystal, and assume that the phase survives at each temperature.

Further known sources of error: the form of the fit or interpolation; the mesh of k-points or wave vectors.

## Powder patterns and thermal motion of polymorph S2

DFT here is VASP in r²SCAN+rVV10.

The phonons here are calculated in the learned interatomic potential that was used for the structure search.

A powder pattern is how a laboratory would recognise the phase. The lines' places follow from the cell by Bragg's law, λ = 2d sin θ, and their strengths from the structure factor F = Σ f·exp(−2π² g·U·g)·exp(2πi g·r), summed over the atoms. Here g is the reciprocal vector of length 1/d, r an atom's place, U its tensor of mean square displacements, and f its scattering strength. For X-rays f starts at the atomic number and falls with sin θ/λ, and for neutrons it's a fixed length, which doesn't grow with the atomic number. Both come from standard tables for neutral, natural atoms. The wavelength is set to λ = 1.5406 Å (copper Kα₁) throughout.

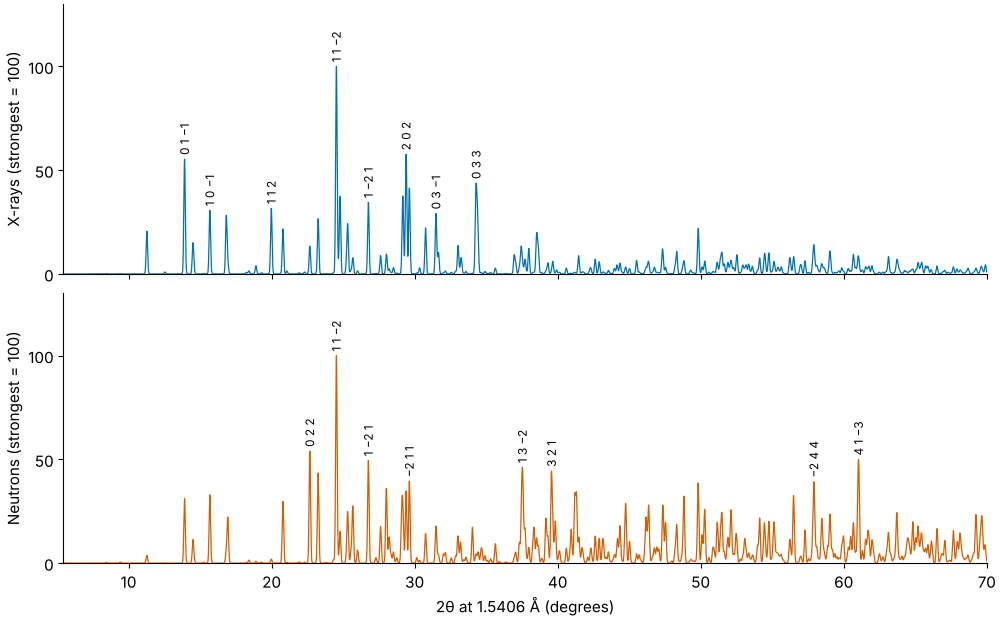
The calculated powder pattern of S2, for X-rays (top) and neutrons (bottom). Lines are given a full width of 0.12°, and some strong peaks are labelled, in the conventional cell of S2, by the reflection that adds the most at their top.

### Polymorph S2

DFT's static cell, in P1, has a = 7.154, b = 9.709 and c = 10.750 Å, with α = 77.1°, β = 83.6° and γ = 79.9°. The thermal strain comes from the learned potential's phonons in twelve strained cells. To first order it is the elastic compliance times Σ E·γ/V, where E is a mode's energy with its zero-point part, γ its Grüneisen tensor and V the volume. At 300 K that gives 0.40%, 0.29% and 0.10% along a, b and c. The cell then has a = 7.183, b = 9.737 and c = 10.762 Å, with α = 77.1°, β = 83.5° and γ = 80.0°, which is 0.8% larger in volume. The fractional coordinates are left as DFT's.

#### Thermal motion

An atom of mass m has U = Σ E·e·e*/(m·ω²), averaged over the mesh's wave vectors and summed over the branches, where E is a mode's energy with its zero-point part and e the atom's part of its eigenvector. These come from the learned potential's harmonic phonons, on a mesh of 8×6×6. A finite mesh misses a little of the longest waves' motion. At 300 K the distinct sites have the following, in Å², with B = 8π²U for the mean.

| Element and Wyckoff letter | x | y | z | Least U | Middle | Greatest | Mean U | B |
| --- | --- | --- | --- | --- | --- | --- | --- | --- |
| O a | 0.7219 | 0.2195 | 0.9666 | 0.0048 | 0.0071 | 0.0158 | 0.0093 | 0.73 |
| O a | 0.3875 | 0.4804 | 0.6146 | 0.0043 | 0.0090 | 0.0129 | 0.0087 | 0.69 |
| O a | 0.2519 | 0.7985 | 0.2008 | 0.0050 | 0.0134 | 0.0178 | 0.0121 | 0.95 |
| O a | 0.4325 | 0.5860 | 0.1004 | 0.0056 | 0.0099 | 0.0149 | 0.0101 | 0.80 |
| O a | 0.0667 | 0.2709 | 0.8538 | 0.0047 | 0.0078 | 0.0161 | 0.0095 | 0.75 |
| O a | 0.3204 | 0.3494 | 0.1862 | 0.0050 | 0.0096 | 0.0168 | 0.0105 | 0.83 |
| O a | 0.5741 | 0.7472 | 0.3402 | 0.0043 | 0.0079 | 0.0148 | 0.0090 | 0.71 |
| O a | 0.1381 | 0.7451 | 0.9731 | 0.0055 | 0.0092 | 0.0203 | 0.0117 | 0.92 |
| O a | 0.5172 | 0.7616 | 0.8557 | 0.0046 | 0.0089 | 0.0114 | 0.0083 | 0.66 |
| O a | 0.7630 | 0.4658 | 0.4780 | 0.0052 | 0.0098 | 0.0104 | 0.0085 | 0.67 |
| O a | 0.6219 | 0.4877 | 0.8404 | 0.0056 | 0.0110 | 0.0153 | 0.0106 | 0.84 |
| O a | 0.7852 | 0.4259 | 0.1586 | 0.0238 | 0.0258 | 0.1149 | 0.0548 | 4.33 |
| O a | 0.2171 | 0.5440 | 0.8432 | 0.0058 | 0.0079 | 0.0351 | 0.0162 | 1.28 |
| O a | 0.4149 | 0.2818 | 0.8360 | 0.0047 | 0.0074 | 0.0162 | 0.0094 | 0.74 |
| O a | 0.8596 | 0.6424 | 0.9184 | 0.0046 | 0.0091 | 0.0208 | 0.0115 | 0.91 |
| O a | 0.8205 | 0.5215 | 0.2030 | 0.0197 | 0.0388 | 0.1095 | 0.0560 | 4.42 |
| O a | 0.6026 | 0.8361 | 0.0823 | 0.0048 | 0.0083 | 0.0133 | 0.0088 | 0.69 |
| O a | 0.0871 | 0.1852 | 0.1134 | 0.0040 | 0.0112 | 0.0121 | 0.0091 | 0.72 |
| O a | 0.9529 | 0.5529 | 0.6963 | 0.0049 | 0.0090 | 0.0134 | 0.0091 | 0.72 |
| O a | 0.2278 | 0.7052 | 0.4571 | 0.0053 | 0.0087 | 0.0205 | 0.0115 | 0.91 |
| O a | 0.8747 | 0.9849 | 0.1168 | 0.0043 | 0.0091 | 0.0134 | 0.0089 | 0.71 |
| O a | 0.7590 | 0.2789 | 0.7087 | 0.0049 | 0.0115 | 0.0177 | 0.0113 | 0.90 |
| O a | 0.0144 | 0.0709 | 0.6056 | 0.0060 | 0.0119 | 0.0153 | 0.0111 | 0.88 |
| O a | 0.4573 | 0.4764 | 0.3477 | 0.0050 | 0.0105 | 0.0169 | 0.0108 | 0.85 |
| O a | 0.8337 | 0.8545 | 0.6942 | 0.0052 | 0.0130 | 0.0183 | 0.0122 | 0.96 |
| O a | 0.9151 | 0.0093 | 0.8502 | 0.0053 | 0.0117 | 0.0171 | 0.0114 | 0.90 |
| O a | 0.6744 | 0.1920 | 0.5108 | 0.0042 | 0.0105 | 0.0164 | 0.0103 | 0.82 |
| O a | 0.0155 | 0.2569 | 0.3654 | 0.0044 | 0.0082 | 0.0124 | 0.0083 | 0.66 |
| O a | 0.2506 | 0.9839 | 0.9662 | 0.0051 | 0.0092 | 0.0119 | 0.0087 | 0.69 |
| O a | 0.1160 | 0.9824 | 0.3558 | 0.0056 | 0.0090 | 0.0175 | 0.0107 | 0.85 |
| O a | 0.4121 | 0.0603 | 0.7019 | 0.0298 | 0.0354 | 0.0635 | 0.0429 | 3.39 |
| O a | 0.7031 | 0.0040 | 0.3684 | 0.0058 | 0.0078 | 0.0247 | 0.0128 | 1.01 |
| O a | 0.9178 | 0.7723 | 0.3294 | 0.0051 | 0.0075 | 0.0156 | 0.0094 | 0.74 |
| O a | 0.3787 | 0.1657 | 0.4071 | 0.0046 | 0.0084 | 0.0145 | 0.0092 | 0.72 |
| O a | 0.4395 | 0.9752 | 0.6327 | 0.0199 | 0.0340 | 0.0399 | 0.0313 | 2.47 |
| O a | 0.1149 | 0.3334 | 0.5905 | 0.0043 | 0.0091 | 0.0146 | 0.0093 | 0.74 |
| O a | 0.6008 | 0.6874 | 0.6028 | 0.0043 | 0.0093 | 0.0114 | 0.0083 | 0.66 |
| O a | 0.4477 | 0.0479 | 0.2026 | 0.0047 | 0.0078 | 0.0121 | 0.0082 | 0.65 |
| Se a | 0.0785 | 0.5834 | 0.9730 | 0.0042 | 0.0075 | 0.0118 | 0.0078 | 0.62 |
| Se a | 0.3016 | 0.5103 | 0.2339 | 0.0058 | 0.0062 | 0.0082 | 0.0067 | 0.53 |
| Se a | 0.6308 | 0.3180 | 0.8352 | 0.0036 | 0.0043 | 0.0057 | 0.0045 | 0.36 |
| Se a | 0.6139 | 0.1797 | 0.3669 | 0.0049 | 0.0080 | 0.0099 | 0.0076 | 0.60 |
| Se a | 0.0200 | 0.9297 | 0.7301 | 0.0052 | 0.0074 | 0.0099 | 0.0075 | 0.59 |
| Se a | 0.1279 | 0.8166 | 0.3346 | 0.0039 | 0.0047 | 0.0053 | 0.0046 | 0.37 |
| Ta a | 0.1779 | 0.4132 | 0.7267 | 0.0038 | 0.0049 | 0.0052 | 0.0046 | 0.37 |
| Ta a | 0.0126 | 0.1028 | 0.9811 | 0.0037 | 0.0044 | 0.0057 | 0.0046 | 0.36 |
| Ta a | 0.7326 | 0.6739 | 0.7501 | 0.0039 | 0.0051 | 0.0061 | 0.0050 | 0.39 |
| Ta a | 0.3970 | 0.7950 | 0.0098 | 0.0041 | 0.0047 | 0.0051 | 0.0046 | 0.37 |
| Ta a | 0.6713 | 0.9052 | 0.2262 | 0.0039 | 0.0047 | 0.0050 | 0.0045 | 0.36 |
| Ta a | 0.5317 | 0.5914 | 0.4802 | 0.0037 | 0.0045 | 0.0057 | 0.0046 | 0.37 |
| Ta a | 0.2226 | 0.1663 | 0.2591 | 0.0036 | 0.0046 | 0.0063 | 0.0048 | 0.38 |
| Ta a | 0.9096 | 0.2763 | 0.5300 | 0.0037 | 0.0049 | 0.0065 | 0.0050 | 0.40 |

| T (K) | Mean U of O | Mean U of Se | Mean U of Ta |
| --- | --- | --- | --- |
| 0 | 0.0041 | 0.0013 | 0.0008 |
| 100 | 0.0061 | 0.0025 | 0.0018 |
| 200 | 0.0099 | 0.0044 | 0.0032 |
| 300 | 0.0139 | 0.0065 | 0.0047 |
| 400 | 0.0182 | 0.0085 | 0.0063 |
| 600 | 0.0268 | 0.0127 | 0.0094 |
| 900 | 0.0398 | 0.0190 | 0.0140 |

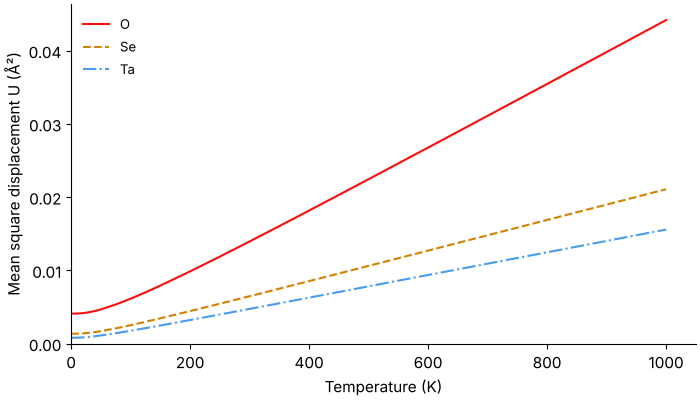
The harmonic mean square displacement along one direction in S2, averaged over directions and over each element's atoms. What remains at 0 K is zero-point motion.

#### The strongest X-ray line, worked through

For 0 1 −1, d = 6.3592 Å, so 2θ = 13.91° and sin θ/λ = 0.0786 per Å. Each element's sum is over its atoms in the calculated cell of 52, and holds their phases and thermal factors.

| Element | f (electrons) | Sum, real part | Imaginary part |
| --- | --- | --- | --- |
| O | 7.52 | −1.459 | −2.574 |
| Se | 32.34 | −2.221 | 0.595 |
| Ta | 70.21 | 2.578 | −3.464 |

Adding f times each sum gives |F| = 262.4 electrons. The line's strength is |F|² times the number of equivalent reflections, 2, times the Lorentz and polarisation factor (1 + cos²2θ)/(sin²θ·cos θ) = 133.3. Neutrons have the same form without the factor 1 + cos²2θ.

#### Lines

From 2θ = 3.1° to 70°, 514 distinct reflections reach 1% of the strongest for X-rays or for neutrons. These are the 150 strongest. Reflections that overlap are listed apart.

| h k l | d (Å) | 2θ (°) | Equivalents | X-ray F (electrons) | X-ray strength (strongest = 100) | Neutron F (fm) | Neutron strength (strongest = 100) |
| --- | --- | --- | --- | --- | --- | --- | --- |
| 0 1 1 | 7.8378 | 11.28 | 2 | 129.4 | 37.2 | 9.8 | 6.9 |
| 0 1 −1 | 6.3592 | 13.91 | 2 | 262.4 | 100.0 | 35.1 | 57.6 |
| 1 1 0 | 6.1034 | 14.50 | 2 | 140.9 | 26.5 | 21.6 | 20.1 |
| 1 0 −1 | 5.6464 | 15.68 | 2 | 220.6 | 55.4 | 40.7 | 61.0 |
| 1 −1 0 | 5.2633 | 16.83 | 2 | 225.4 | 50.0 | 18.0 | 10.3 |
| 0 0 2 | 5.2299 | 16.94 | 2 | 99.5 | 9.6 | 35.6 | 40.0 |
| 1 1 2 | 4.4403 | 19.98 | 2 | 287.3 | 57.1 | 12.5 | 3.6 |
| 1 2 1 | 4.2687 | 20.79 | 2 | 247.8 | 39.1 | 51.0 | 55.2 |
| 0 2 2 | 3.9189 | 22.67 | 2 | 213.4 | 24.2 | 74.7 | 100.0 |
| −1 1 2 | 3.8223 | 23.25 | 2 | 308.8 | 48.2 | 68.7 | 80.5 |
| 1 2 −1 | 3.6270 | 24.52 | 2 | 440.0 | 87.4 | 76.7 | 90.8 |
| 1 1 −2 | 3.6252 | 24.54 | 2 | 457.7 | 94.5 | 78.8 | 95.6 |
| −1 2 1 | 3.5893 | 24.79 | 2 | 390.2 | 67.2 | 43.2 | 28.2 |
| 0 1 3 | 3.5147 | 25.32 | 2 | 312.7 | 41.3 | 55.3 | 44.4 |
| 2 1 1 | 3.4665 | 25.68 | 2 | 184.8 | 14.0 | 59.5 | 50.0 |
| 2 0 1 | 3.4232 | 26.01 | 2 | 82.0 | 2.7 | 29.1 | 11.6 |
| 1 −2 1 | 3.3281 | 26.77 | 2 | 407.1 | 62.2 | 83.7 | 91.3 |
| 1 0 3 | 3.2272 | 27.62 | 2 | 213.5 | 16.0 | 51.6 | 32.7 |
| 0 3 1 | 3.1825 | 28.01 | 2 | 112.4 | 4.3 | 62.2 | 46.3 |
| 0 2 −2 | 3.1796 | 28.04 | 2 | 185.5 | 11.7 | 39.7 | 18.8 |
| 2 1 −1 | 3.1600 | 28.22 | 2 | 113.4 | 4.3 | 44.1 | 22.9 |
| 0 1 −3 | 3.0671 | 29.09 | 2 | 51.3 | 0.8 | 58.7 | 38.3 |
| 1 2 3 | 3.0590 | 29.17 | 2 | 459.3 | 66.0 | 61.9 | 42.4 |
| 1 3 0 | 3.0359 | 29.40 | 2 | 200.7 | 12.4 | 31.2 | 10.6 |
| 2 0 2 | 3.0356 | 29.40 | 2 | 506.7 | 79.0 | 65.6 | 47.0 |
| 1 0 −3 | 3.0327 | 29.43 | 2 | 218.5 | 14.7 | 26.9 | 7.9 |
| 2 −1 1 | 3.0127 | 29.63 | 2 | 220.0 | 14.6 | 48.5 | 25.3 |
| −2 1 1 | 3.0124 | 29.63 | 2 | 445.8 | 60.1 | 66.7 | 47.8 |
| 2 2 2 | 2.9042 | 30.76 | 2 | 379.1 | 40.1 | 51.4 | 26.5 |
| 0 3 −1 | 2.8389 | 31.49 | 2 | 426.7 | 48.3 | 52.6 | 26.6 |
| 2 0 −2 | 2.8232 | 31.67 | 2 | 263.9 | 18.3 | 27.0 | 6.9 |
| 2 1 −2 | 2.7114 | 33.01 | 2 | 115.1 | 3.2 | 35.9 | 11.3 |
| 1 −3 0 | 2.7091 | 33.04 | 2 | 303.5 | 22.0 | 39.9 | 14.0 |
| 2 −1 2 | 2.6960 | 33.20 | 2 | 108.1 | 2.8 | 35.2 | 10.8 |
| −1 2 3 | 2.6911 | 33.27 | 2 | 216.8 | 11.1 | 10.9 | 1.0 |
| 2 −2 0 | 2.6317 | 34.04 | 2 | 50.7 | 0.6 | 62.2 | 32.0 |
| 0 0 4 | 2.6149 | 34.26 | 2 | 388.3 | 33.3 | 20.3 | 3.4 |
| 0 3 3 | 2.6126 | 34.30 | 2 | 417.9 | 38.5 | 20.3 | 3.4 |
| 2 3 1 | 2.6067 | 34.38 | 2 | 439.9 | 42.5 | 16.3 | 2.2 |
| 1 1 4 | 2.6019 | 34.44 | 2 | 279.8 | 17.1 | 33.2 | 9.0 |
| 2 2 −2 | 2.4303 | 36.96 | 2 | 290.9 | 15.8 | 25.2 | 4.5 |
| −2 2 2 | 2.4075 | 37.32 | 2 | 173.9 | 5.5 | 50.5 | 17.9 |
| 1 4 1 | 2.4005 | 37.43 | 2 | 300.6 | 16.4 | 18.1 | 2.3 |
| −1 1 4 | 2.3979 | 37.48 | 2 | 207.3 | 7.8 | 75.0 | 39.1 |
| 1 3 −2 | 2.3929 | 37.56 | 2 | 158.3 | 4.5 | 91.3 | 57.7 |
| 1 −2 3 | 2.3832 | 37.72 | 2 | 261.5 | 12.2 | 63.3 | 27.5 |
| 3 1 0 | 2.3672 | 37.98 | 2 | 354.4 | 22.2 | 45.4 | 14.0 |
| 2 3 −1 | 2.3506 | 38.26 | 2 | 37.5 | 0.2 | 38.6 | 10.0 |
| 0 4 0 | 2.3453 | 38.35 | 2 | 77.6 | 1.0 | 63.0 | 26.4 |
| 2 −1 3 | 2.3359 | 38.51 | 2 | 326.8 | 18.3 | 29.1 | 5.6 |
| 3 0 1 | 2.3328 | 38.56 | 2 | 315.1 | 16.9 | 13.8 | 1.3 |
| 0 4 2 | 2.3276 | 38.65 | 2 | 336.5 | 19.2 | 47.1 | 14.6 |
| 2 −2 2 | 2.2979 | 39.17 | 2 | 117.6 | 2.3 | 77.2 | 38.3 |
| 1 −1 4 | 2.2895 | 39.32 | 2 | 230.6 | 8.7 | 56.3 | 20.2 |
| 3 2 1 | 2.2763 | 39.56 | 2 | 103.3 | 1.7 | 109.4 | 75.5 |
| 3 1 2 | 2.2712 | 39.65 | 2 | 201.0 | 6.5 | 65.7 | 27.1 |
| 1 3 4 | 2.2613 | 39.83 | 2 | 25.1 | 0.1 | 72.2 | 32.4 |
| 2 2 4 | 2.2202 | 40.60 | 2 | 183.2 | 5.1 | 47.1 | 13.3 |
| 3 −1 0 | 2.2021 | 40.95 | 2 | 39.5 | 0.2 | 67.6 | 27.1 |
| 1 4 3 | 2.1894 | 41.20 | 2 | 85.8 | 1.1 | 97.2 | 55.4 |
| 2 0 4 | 2.1836 | 41.31 | 2 | 40.3 | 0.2 | 99.5 | 57.7 |
| −2 3 1 | 2.1762 | 41.46 | 2 | 313.0 | 14.2 | 45.6 | 12.1 |
| 1 4 −1 | 2.1741 | 41.50 | 2 | 121.2 | 2.1 | 46.8 | 12.7 |
| 2 4 2 | 2.1343 | 42.31 | 2 | 183.6 | 4.7 | 47.8 | 12.8 |
| 3 2 −1 | 2.1195 | 42.62 | 2 | 281.8 | 10.8 | 55.4 | 17.0 |
| 0 2 −4 | 2.1059 | 42.91 | 2 | 232.9 | 7.3 | 47.3 | 12.2 |
| 2 −3 1 | 2.0941 | 43.17 | 2 | 55.7 | 0.4 | 51.8 | 14.5 |
| 1 0 5 | 2.0497 | 44.15 | 2 | 239.4 | 7.2 | 45.5 | 10.8 |
| 3 −1 2 | 2.0476 | 44.20 | 2 | 86.3 | 0.9 | 50.8 | 13.4 |
| 3 3 2 | 2.0408 | 44.35 | 2 | 175.5 | 3.8 | 78.3 | 31.6 |
| 2 0 −4 | 2.0260 | 44.69 | 2 | 107.3 | 1.4 | 52.2 | 13.9 |
| 1 −4 1 | 2.0230 | 44.76 | 2 | 155.5 | 3.0 | 86.1 | 37.6 |
| −3 1 2 | 2.0120 | 45.02 | 2 | 193.9 | 4.5 | 60.7 | 18.5 |
| 0 4 −2 | 1.9914 | 45.51 | 2 | 318.4 | 11.9 | 41.1 | 8.3 |
| 1 0 −5 | 1.9642 | 46.18 | 2 | 214.7 | 5.3 | 88.6 | 37.7 |
| 0 4 4 | 1.9594 | 46.30 | 2 | 221.8 | 5.6 | 58.6 | 16.4 |
| −3 2 1 | 1.9565 | 46.37 | 2 | 243.1 | 6.7 | 90.4 | 39.0 |
| 3 −2 1 | 1.9410 | 46.76 | 2 | 223.0 | 5.5 | 50.5 | 12.0 |
| 2 1 5 | 1.9290 | 47.07 | 2 | 92.6 | 0.9 | 50.9 | 12.1 |
| −1 2 5 | 1.9186 | 47.34 | 2 | 383.7 | 15.9 | 90.3 | 37.5 |
| 0 5 1 | 1.9171 | 47.38 | 2 | 98.4 | 1.0 | 58.5 | 15.7 |
| −2 2 4 | 1.9112 | 47.54 | 2 | 230.2 | 5.6 | 88.9 | 36.1 |
| 1 5 0 | 1.8863 | 48.21 | 2 | 242.9 | 6.1 | 49.1 | 10.8 |
| 3 0 −3 | 1.8821 | 48.32 | 2 | 296.5 | 9.0 | 52.2 | 12.1 |
| 3 1 4 | 1.8818 | 48.33 | 2 | 309.7 | 9.9 | 67.0 | 19.9 |
| 2 3 −3 | 1.8636 | 48.83 | 2 | 318.7 | 10.2 | 114.8 | 57.5 |
| 2 3 5 | 1.8291 | 49.81 | 2 | 493.1 | 23.3 | 111.6 | 52.6 |
| 2 −4 0 | 1.8280 | 49.84 | 2 | 434.5 | 18.1 | 69.7 | 20.5 |
| 2 5 1 | 1.8196 | 50.09 | 2 | 232.5 | 5.1 | 70.2 | 20.6 |
| 2 4 −2 | 1.8135 | 50.27 | 2 | 254.8 | 6.1 | 91.5 | 34.8 |
| 2 2 −4 | 1.8126 | 50.30 | 2 | 235.6 | 5.2 | 54.2 | 12.2 |
| 1 3 −4 | 1.7848 | 51.14 | 2 | 281.9 | 7.2 | 70.8 | 20.3 |
| 0 5 −1 | 1.7836 | 51.17 | 2 | 170.1 | 2.6 | 58.8 | 14.0 |
| 1 4 5 | 1.7766 | 51.39 | 2 | 294.8 | 7.8 | 73.4 | 21.6 |
| 1 1 6 | 1.7738 | 51.48 | 2 | 326.5 | 9.5 | 73.9 | 21.8 |
| 2 −3 3 | 1.7732 | 51.50 | 2 | 276.3 | 6.8 | 62.7 | 15.7 |
| 1 4 −3 | 1.7603 | 51.90 | 2 | 316.1 | 8.7 | 64.0 | 16.2 |
| 1 −3 4 | 1.7549 | 52.07 | 2 | 224.9 | 4.4 | 51.7 | 10.5 |
| 3 2 −3 | 1.7532 | 52.13 | 2 | 258.1 | 5.8 | 94.0 | 34.6 |
| 0 0 6 | 1.7433 | 52.45 | 2 | 115.5 | 1.1 | 62.1 | 15.0 |
| 4 1 −1 | 1.7241 | 53.08 | 2 | 223.9 | 4.2 | 69.7 | 18.5 |
| 1 −4 3 | 1.6975 | 53.97 | 2 | 190.9 | 2.9 | 63.0 | 14.7 |
| −3 3 2 | 1.6932 | 54.12 | 2 | 405.1 | 13.0 | 94.1 | 32.7 |
| −1 1 6 | 1.6843 | 54.43 | 2 | 273.3 | 5.9 | 66.6 | 16.2 |
| 3 2 5 | 1.6828 | 54.49 | 2 | 247.1 | 4.8 | 56.5 | 11.6 |
| 4 −1 1 | 1.6749 | 54.76 | 2 | 472.2 | 17.2 | 96.5 | 33.7 |
| 2 2 6 | 1.6659 | 55.08 | 2 | 216.5 | 3.6 | 67.5 | 16.3 |
| −3 1 4 | 1.6644 | 55.14 | 2 | 296.2 | 6.7 | 54.8 | 10.7 |
| 3 −3 2 | 1.6350 | 56.22 | 2 | 420.5 | 12.9 | 72.1 | 18.0 |
| 3 5 2 | 1.6281 | 56.47 | 2 | 306.2 | 6.8 | 100.7 | 34.9 |
| 3 0 5 | 1.6271 | 56.51 | 2 | 337.8 | 8.2 | 83.8 | 24.2 |
| 4 3 3 | 1.6069 | 57.29 | 2 | 404.8 | 11.4 | 93.5 | 29.4 |
| −2 4 4 | 1.5914 | 57.90 | 2 | 430.7 | 12.6 | 113.7 | 42.9 |
| 3 5 0 | 1.5898 | 57.96 | 2 | 305.3 | 6.3 | 80.1 | 21.2 |
| −1 5 4 | 1.5860 | 58.11 | 2 | 297.2 | 6.0 | 62.2 | 12.7 |
| 1 −5 2 | 1.5774 | 58.46 | 2 | 293.1 | 5.7 | 100.0 | 32.6 |
| 0 5 5 | 1.5676 | 58.87 | 2 | 59.0 | 0.2 | 66.8 | 14.4 |
| 4 2 4 | 1.5642 | 59.00 | 2 | 420.3 | 11.5 | 84.2 | 22.9 |
| 0 4 6 | 1.5628 | 59.06 | 2 | 401.0 | 10.5 | 82.4 | 21.8 |
| 4 −1 3 | 1.5410 | 59.98 | 2 | 180.4 | 2.0 | 85.2 | 22.8 |
| 2 4 6 | 1.5295 | 60.48 | 2 | 210.6 | 2.7 | 82.9 | 21.3 |
| 1 2 7 | 1.5246 | 60.69 | 2 | 372.3 | 8.5 | 61.4 | 11.6 |
| 2 6 0 | 1.5180 | 60.99 | 2 | 326.3 | 6.5 | 87.0 | 23.2 |
| 4 0 4 | 1.5178 | 61.00 | 2 | 286.1 | 5.0 | 100.2 | 30.8 |
| 4 1 −3 | 1.5163 | 61.06 | 2 | 310.7 | 5.8 | 141.4 | 61.1 |
| −4 2 2 | 1.5062 | 61.52 | 2 | 222.8 | 3.0 | 63.6 | 12.2 |
| −1 6 1 | 1.5027 | 61.68 | 2 | 192.7 | 2.2 | 83.0 | 20.7 |
| 3 1 6 | 1.5007 | 61.77 | 2 | 307.2 | 5.6 | 73.0 | 16.0 |
| −4 1 3 | 1.4964 | 61.97 | 2 | 340.6 | 6.8 | 73.2 | 16.0 |
| 2 6 4 | 1.4714 | 63.14 | 2 | 447.4 | 11.2 | 72.0 | 15.1 |
| −1 6 3 | 1.4594 | 63.72 | 2 | 422.5 | 9.8 | 109.5 | 34.4 |
| −1 2 7 | 1.4458 | 64.39 | 2 | 194.9 | 2.0 | 64.1 | 11.6 |
| 4 1 5 | 1.4440 | 64.48 | 2 | 34.5 | 0.1 | 77.4 | 16.9 |
| 3 6 1 | 1.4371 | 64.82 | 2 | 261.3 | 3.6 | 104.1 | 30.4 |
| 3 5 −2 | 1.4327 | 65.05 | 2 | 252.4 | 3.4 | 76.6 | 16.4 |
| 0 1 −7 | 1.4303 | 65.17 | 2 | 251.8 | 3.3 | 73.5 | 15.0 |
| 1 −6 1 | 1.4296 | 65.21 | 2 | 353.0 | 6.5 | 73.3 | 14.9 |
| 5 2 1 | 1.4257 | 65.41 | 2 | 268.2 | 3.7 | 70.3 | 13.7 |
| 1 6 5 | 1.4248 | 65.45 | 2 | 301.5 | 4.7 | 62.8 | 10.9 |
| 2 −4 4 | 1.4197 | 65.72 | 2 | 297.6 | 4.6 | 60.5 | 10.1 |
| 4 5 3 | 1.4048 | 66.51 | 2 | 287.3 | 4.1 | 83.0 | 18.6 |
| 4 3 −3 | 1.3946 | 67.06 | 2 | 233.5 | 2.7 | 80.1 | 17.1 |
| 5 0 −1 | 1.3835 | 67.66 | 2 | 277.2 | 3.7 | 66.4 | 11.6 |
| 1 −3 6 | 1.3754 | 68.12 | 2 | 242.0 | 2.8 | 94.4 | 23.3 |
| 2 −5 3 | 1.3562 | 69.22 | 2 | 231.5 | 2.5 | 95.9 | 23.6 |
| 4 2 −4 | 1.3557 | 69.25 | 2 | 177.0 | 1.4 | 66.9 | 11.5 |
| 1 7 0 | 1.3552 | 69.28 | 2 | 169.2 | 1.3 | 65.3 | 10.9 |
| −2 1 7 | 1.3496 | 69.61 | 2 | 175.1 | 1.4 | 67.2 | 11.5 |
| 1 −5 4 | 1.3489 | 69.65 | 2 | 227.7 | 2.4 | 90.0 | 20.6 |
| 4 −2 4 | 1.3480 | 69.70 | 2 | 112.3 | 0.6 | 76.5 | 14.8 |

### Limits

As a test, six supercells were drawn from the harmonic phonons' own distribution of displacements, with zero-point motion. This is the rms force that the harmonic constants miss in them, as a share of the whole, at the first of 100, 300 and 600 K where it passes 40%. The test's supercell is smaller than the phonons', and has harmonic constants of its own. A large share need not shift an element's mean frequency much.

| T (K) | All atoms of S2 | O | Se | Ta |
| --- | --- | --- | --- | --- |
| 300 | 47% | 56% | 22% | 24% |

Texture, absorption, anomalous scattering and diffuse scattering are left out. The neutron pattern is the nuclei's alone, with no magnetic lines. With the force constants interpolated between the supercell's own wave vectors, S2 has imaginary modes down to 0.83i THz, which are left out of any sum that meets them. At q = (0, 0, −1/5) in the conventional cell's reciprocal axes, interpolation gives 0.83i THz, and a supercell that holds that wave vector gives 0.49 THz. So that mode is an artefact of the interpolation. False softness tends to overstate the atoms' thermal motion, and makes other values that hang on the lowest modes less sure. In S2 47% of the rms force at 300 K isn't harmonic, so its values at that temperature and above are rough. No separate long-range electric term is added to the phonons, so the splitting of longitudinal from transverse optical modes is missing at Γ and rough near it.

## Local structure and the atoms' vibrations of polymorph S2

The phonons here are calculated in the learned interatomic potential that was used for the structure search.

Total scattering and X-ray absorption fine structure see distances between atoms, blurred by vibration. Neighbours tend to move together, so the blur is less than their separate motions would give. For two atoms joined by the unit vector d, the mean square relative displacement is σ² = d·U₁·d + d·U₂·d − 2⟨(d·u₁)(d·u₂)⟩, where U is an atom's own mean square displacement and the last term is summed over all the phonons with their phases.

### Polymorph S2

The phonons are the learned potential's, from a supercell of 2964 atoms and a mesh of 8×6×6 wave vectors. Distances are those of its static structure, with no thermal expansion.

#### Near contacts

Each row is a set of contacts that symmetry makes equal, in the first shell of its two elements. Two elements are listed if their shortest distance is within 1.25 times the larger of their nearest-neighbour distances. A shell ends at the widest gap in their distances that begins within 1.35 times the shortest. σ² is in Å². The last column is the share of the two atoms' separate motion at 300 K that their moving together removes.

| Pair | Length (Å) | In the primitive cell | σ² at 20 K | σ² at 100 K | σ² at 200 K | σ² at 300 K | σ² at 450 K | σ² at 600 K | Correlation |
| --- | --- | --- | --- | --- | --- | --- | --- | --- | --- |
| O–O | 1.206 | 1 | 0.0013 | 0.0013 | 0.0013 | 0.0013 | 0.0013 | 0.0014 | 98% |
| O–O | 1.207 | 1 | 0.0013 | 0.0013 | 0.0013 | 0.0013 | 0.0014 | 0.0014 | 99% |
| Se–O | 1.615 | 1 | 0.0013 | 0.0013 | 0.0014 | 0.0014 | 0.0015 | 0.0017 | 86% |
| Se–O | 1.615 | 1 | 0.0013 | 0.0013 | 0.0014 | 0.0014 | 0.0016 | 0.0018 | 86% |
| Se–O | 1.629 | 1 | 0.0014 | 0.0014 | 0.0015 | 0.0015 | 0.0017 | 0.0019 | 83% |
| Se–O | 1.631 | 1 | 0.0015 | 0.0015 | 0.0015 | 0.0015 | 0.0017 | 0.0019 | 84% |
| Se–O | 1.632 | 1 | 0.0015 | 0.0015 | 0.0015 | 0.0015 | 0.0017 | 0.0019 | 83% |
| Se–O | 1.633 | 1 | 0.0015 | 0.0015 | 0.0015 | 0.0015 | 0.0017 | 0.0020 | 85% |
| Se–O | 1.635 | 1 | 0.0014 | 0.0014 | 0.0015 | 0.0015 | 0.0017 | 0.0019 | 87% |
| Se–O | 1.644 | 1 | 0.0015 | 0.0015 | 0.0015 | 0.0016 | 0.0018 | 0.0020 | 86% |
| Se–O | 1.672 | 1 | 0.0016 | 0.0016 | 0.0017 | 0.0018 | 0.0021 | 0.0024 | 86% |
| Se–O | 1.673 | 1 | 0.0016 | 0.0016 | 0.0017 | 0.0017 | 0.0020 | 0.0023 | 87% |
| Se–O | 1.674 | 1 | 0.0016 | 0.0016 | 0.0016 | 0.0017 | 0.0019 | 0.0023 | 86% |
| Se–O | 1.677 | 1 | 0.0016 | 0.0016 | 0.0017 | 0.0018 | 0.0021 | 0.0024 | 90% |
| Se–O | 1.678 | 1 | 0.0016 | 0.0016 | 0.0017 | 0.0018 | 0.0020 | 0.0024 | 84% |
| Se–O | 1.683 | 1 | 0.0016 | 0.0016 | 0.0017 | 0.0018 | 0.0020 | 0.0024 | 93% |
| Se–O | 1.684 | 1 | 0.0016 | 0.0016 | 0.0017 | 0.0018 | 0.0020 | 0.0024 | 88% |
| Se–O | 1.697 | 1 | 0.0017 | 0.0017 | 0.0018 | 0.0019 | 0.0022 | 0.0026 | 87% |
| Se–O | 1.701 | 1 | 0.0017 | 0.0017 | 0.0018 | 0.0019 | 0.0022 | 0.0026 | 90% |
| Se–O | 1.702 | 1 | 0.0017 | 0.0017 | 0.0018 | 0.0019 | 0.0022 | 0.0026 | 88% |
| Se–O | 1.712 | 1 | 0.0018 | 0.0018 | 0.0018 | 0.0020 | 0.0023 | 0.0028 | 84% |
| Se–O | 1.726 | 1 | 0.0018 | 0.0019 | 0.0019 | 0.0021 | 0.0025 | 0.0030 | 86% |
| Ta–O | 1.836 | 1 | 0.0016 | 0.0016 | 0.0017 | 0.0018 | 0.0022 | 0.0026 | 80% |
| Ta–O | 1.866 | 1 | 0.0017 | 0.0018 | 0.0019 | 0.0022 | 0.0027 | 0.0032 | 80% |
| Ta–O | 1.868 | 1 | 0.0017 | 0.0018 | 0.0019 | 0.0021 | 0.0026 | 0.0032 | 78% |
| Ta–O | 1.871 | 1 | 0.0018 | 0.0018 | 0.0019 | 0.0022 | 0.0027 | 0.0033 | 77% |
| Ta–O | 1.875 | 1 | 0.0018 | 0.0018 | 0.0020 | 0.0022 | 0.0027 | 0.0033 | 74% |
| Ta–O | 1.877 | 1 | 0.0018 | 0.0018 | 0.0020 | 0.0022 | 0.0027 | 0.0034 | 74% |
| Ta–O | 1.880 | 1 | 0.0018 | 0.0018 | 0.0020 | 0.0022 | 0.0027 | 0.0033 | 79% |
| Ta–O | 1.888 | 1 | 0.0018 | 0.0019 | 0.0021 | 0.0023 | 0.0029 | 0.0036 | 74% |
| Ta–O | 1.897 | 1 | 0.0019 | 0.0020 | 0.0023 | 0.0027 | 0.0034 | 0.0042 | 74% |
| Ta–O | 1.916 | 1 | 0.0019 | 0.0020 | 0.0023 | 0.0027 | 0.0034 | 0.0043 | 67% |
| Ta–O | 1.917 | 1 | 0.0019 | 0.0020 | 0.0023 | 0.0027 | 0.0034 | 0.0042 | 68% |
| Ta–O | 1.919 | 1 | 0.0019 | 0.0020 | 0.0023 | 0.0027 | 0.0035 | 0.0043 | 68% |
| Ta–O | 1.921 | 1 | 0.0019 | 0.0021 | 0.0024 | 0.0028 | 0.0036 | 0.0046 | 67% |
| Ta–O | 1.921 | 1 | 0.0020 | 0.0021 | 0.0025 | 0.0029 | 0.0038 | 0.0047 | 65% |
| Ta–O | 1.921 | 1 | 0.0020 | 0.0021 | 0.0025 | 0.0030 | 0.0038 | 0.0048 | 69% |
| Ta–O | 1.924 | 1 | 0.0020 | 0.0021 | 0.0025 | 0.0030 | 0.0039 | 0.0049 | 66% |
| Ta–O | 1.924 | 1 | 0.0020 | 0.0021 | 0.0025 | 0.0030 | 0.0038 | 0.0048 | 71% |
| Ta–O | 1.924 | 1 | 0.0020 | 0.0021 | 0.0025 | 0.0030 | 0.0038 | 0.0048 | 69% |
| Ta–O | 1.929 | 1 | 0.0020 | 0.0020 | 0.0023 | 0.0027 | 0.0034 | 0.0042 | 73% |
| Ta–O | 1.933 | 1 | 0.0020 | 0.0022 | 0.0026 | 0.0031 | 0.0041 | 0.0051 | 63% |
| Ta–O | 1.933 | 1 | 0.0020 | 0.0021 | 0.0024 | 0.0028 | 0.0037 | 0.0046 | 70% |
| Ta–O | 1.940 | 1 | 0.0019 | 0.0020 | 0.0022 | 0.0025 | 0.0032 | 0.0040 | 75% |
| Ta–O | 1.942 | 1 | 0.0021 | 0.0023 | 0.0028 | 0.0035 | 0.0046 | 0.0058 | 62% |
| Ta–O | 1.953 | 1 | 0.0020 | 0.0021 | 0.0025 | 0.0030 | 0.0039 | 0.0048 | 68% |
| Ta–O | 1.954 | 1 | 0.0020 | 0.0021 | 0.0025 | 0.0030 | 0.0039 | 0.0048 | 74% |
| Ta–O | 1.954 | 1 | 0.0020 | 0.0021 | 0.0023 | 0.0027 | 0.0034 | 0.0042 | 76% |
| Ta–O | 1.958 | 1 | 0.0021 | 0.0022 | 0.0025 | 0.0030 | 0.0039 | 0.0049 | 70% |
| Ta–O | 1.981 | 1 | 0.0021 | 0.0022 | 0.0026 | 0.0032 | 0.0042 | 0.0053 | 68% |
| Ta–O | 1.985 | 1 | 0.0021 | 0.0022 | 0.0025 | 0.0030 | 0.0038 | 0.0048 | 73% |
| Ta–O | 2.003 | 1 | 0.0021 | 0.0022 | 0.0027 | 0.0033 | 0.0043 | 0.0054 | 67% |
| Ta–O | 2.017 | 1 | 0.0023 | 0.0024 | 0.0029 | 0.0036 | 0.0048 | 0.0060 | 72% |
| Ta–O | 2.019 | 1 | 0.0023 | 0.0024 | 0.0028 | 0.0034 | 0.0045 | 0.0057 | 68% |
| Ta–O | 2.027 | 1 | 0.0022 | 0.0023 | 0.0026 | 0.0031 | 0.0040 | 0.0050 | 71% |
| Ta–O | 2.033 | 1 | 0.0023 | 0.0024 | 0.0028 | 0.0034 | 0.0045 | 0.0056 | 68% |
| Ta–O | 2.042 | 1 | 0.0022 | 0.0023 | 0.0027 | 0.0032 | 0.0041 | 0.0052 | 66% |
| Ta–O | 2.044 | 1 | 0.0023 | 0.0025 | 0.0029 | 0.0034 | 0.0045 | 0.0057 | 60% |
| Ta–O | 2.053 | 1 | 0.0024 | 0.0025 | 0.0030 | 0.0036 | 0.0048 | 0.0061 | 63% |
| Ta–O | 2.064 | 1 | 0.0025 | 0.0027 | 0.0033 | 0.0041 | 0.0055 | 0.0071 | 61% |
| Ta–O | 2.076 | 1 | 0.0023 | 0.0025 | 0.0030 | 0.0037 | 0.0050 | 0.0063 | 70% |
| Ta–O | 2.091 | 1 | 0.0023 | 0.0025 | 0.0031 | 0.0039 | 0.0052 | 0.0066 | 67% |
| Ta–O | 2.094 | 1 | 0.0024 | 0.0026 | 0.0031 | 0.0038 | 0.0051 | 0.0064 | 65% |
| Ta–O | 2.099 | 1 | 0.0020 | 0.0023 | 0.0030 | 0.0038 | 0.0052 | 0.0066 | 61% |
| Ta–O | 2.150 | 1 | 0.0028 | 0.0031 | 0.0041 | 0.0053 | 0.0073 | 0.0093 | 49% |
| Ta–O | 2.197 | 1 | 0.0028 | 0.0032 | 0.0041 | 0.0053 | 0.0074 | 0.0095 | 49% |
| Ta–O | 2.199 | 1 | 0.0028 | 0.0031 | 0.0040 | 0.0051 | 0.0070 | 0.0090 | 51% |
| Ta–O | 2.199 | 1 | 0.0022 | 0.0026 | 0.0037 | 0.0048 | 0.0067 | 0.0086 | 50% |
| Ta–O | 2.222 | 1 | 0.0030 | 0.0034 | 0.0045 | 0.0059 | 0.0082 | 0.0106 | 45% |
| Ta–O | 2.276 | 1 | 0.0032 | 0.0038 | 0.0054 | 0.0072 | 0.0101 | 0.0132 | 36% |

Where a shell is narrow, a measurement sees its thermal σ² and the static variance of its lengths added together. By kind, and split at any gap of over 0.2 Å, these are:

| Pair | Contacts in the primitive cell | Mean length (Å) | Static variance (Å²) | Thermal σ² at 20 K (Å²) | At 300 K | Range of lengths (Å) | Range of σ² at 300 K |
| --- | --- | --- | --- | --- | --- | --- | --- |
| O–O | 2 | 1.207 | 0.0000 | 0.0013 | 0.0013 | 1.206 to 1.207 | 0.0013 to 0.0013 |
| Se–O | 20 | 1.666 | 0.0011 | 0.0016 | 0.0017 | 1.615 to 1.726 | 0.0014 to 0.0021 |
| Ta–O | 48 | 1.990 | 0.0113 | 0.0021 | 0.0033 | 1.836 to 2.276 | 0.0018 to 0.0072 |

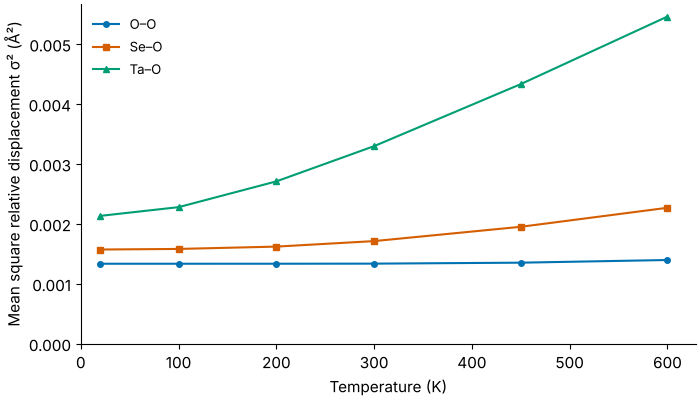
The mean σ² of each kind of near contact in S2. A stiff bond has a small value that rises slowly.

#### Pair distribution

Every pair within 13.5 Å adds a Gaussian of variance σ² at its distance. With ρᵢⱼ(r) the pairs of two elements per Å and per atom, each counted from both of its atoms, ρ the atoms per Å³ and w an element's weight, G(r) = Σ wᵢ·wⱼ·ρᵢⱼ(r)/(⟨w⟩²·r) − 4πr·ρ. Here ρ = 1/13.703. For X-rays w is taken as the atomic number, and for neutrons it is the natural element's scattering length in pymatgen's table. At 300 K, in 1/Å²:

| r (Å) | X-rays | neutrons |
| --- | --- | --- |
| 1.20 | −1.00 | −0.50 |
| 1.30 | −1.19 | −1.17 |
| 1.40 | −1.28 | −1.28 |
| 1.50 | −1.37 | −1.36 |
| 1.60 | −0.33 | 0.73 |
| 1.70 | 0.08 | 1.62 |
| 1.80 | −0.65 | −0.77 |
| 1.90 | 3.13 | 2.07 |
| 2.00 | 1.70 | 0.93 |
| 2.10 | −0.15 | −0.54 |
| 2.20 | −1.18 | −1.36 |
| 2.30 | −1.79 | −1.84 |
| 2.40 | −2.11 | −1.94 |
| 2.50 | −2.08 | −1.07 |
| 2.60 | −1.83 | 0.84 |
| 2.70 | −1.75 | 1.62 |
| 2.80 | −1.85 | 1.19 |
| 2.90 | −1.98 | 0.64 |
| 3.00 | −2.14 | −0.27 |
| 3.10 | −1.96 | −0.82 |
| 3.20 | −1.31 | −0.88 |
| 3.30 | −0.53 | −0.74 |
| 3.40 | 1.25 | −0.36 |
| 3.50 | 1.86 | −0.26 |
| 3.60 | 2.81 | −0.28 |
| 3.70 | 7.02 | 0.39 |
| 3.80 | 4.90 | 0.45 |
| 3.90 | −0.39 | 0.14 |
| 4.00 | −1.16 | 0.21 |
| 4.10 | −0.34 | 0.43 |
| 4.20 | −0.09 | 0.42 |
| 4.30 | −0.59 | 0.23 |
| 4.40 | −0.53 | 0.24 |
| 4.50 | −0.23 | 0.45 |
| 4.60 | −0.66 | 0.21 |
| 4.70 | −1.11 | −0.04 |
| 4.80 | −0.53 | −0.01 |
| 4.90 | −0.14 | 0.16 |
| 5.00 | −0.18 | 0.33 |
| 5.10 | 0.50 | 0.33 |
| 5.20 | −0.49 | 0.02 |
| 5.30 | −1.33 | −0.11 |
| 5.40 | −0.74 | 0.05 |
| 5.50 | −0.10 | 0.14 |
| 5.60 | 0.11 | 0.10 |
| 5.70 | 0.53 | −0.04 |
| 5.80 | −0.32 | −0.48 |
| 5.90 | −0.59 | −0.82 |
| 6.00 | 0.09 | −0.88 |
| 6.10 | 0.00 | −0.84 |
| 6.20 | −0.73 | −0.66 |
| 6.30 | 0.08 | −0.25 |
| 6.40 | 0.48 | 0.05 |
| 6.50 | −0.32 | 0.13 |
| 6.60 | −0.87 | 0.07 |
| 6.70 | −0.89 | 0.01 |
| 6.80 | −0.44 | 0.10 |
| 6.90 | −0.14 | −0.01 |
| 7.00 | −0.56 | −0.10 |
| 7.10 | 1.10 | 0.45 |
| 7.20 | 1.64 | 0.61 |
| 7.30 | 0.37 | 0.16 |
| 7.40 | 0.66 | 0.21 |
| 7.50 | 0.78 | 0.40 |
| 7.60 | 0.70 | 0.40 |
| 7.70 | 0.87 | 0.34 |
| 7.80 | 0.30 | 0.27 |
| 7.90 | 0.07 | 0.40 |
| 8.00 | 0.03 | 0.40 |

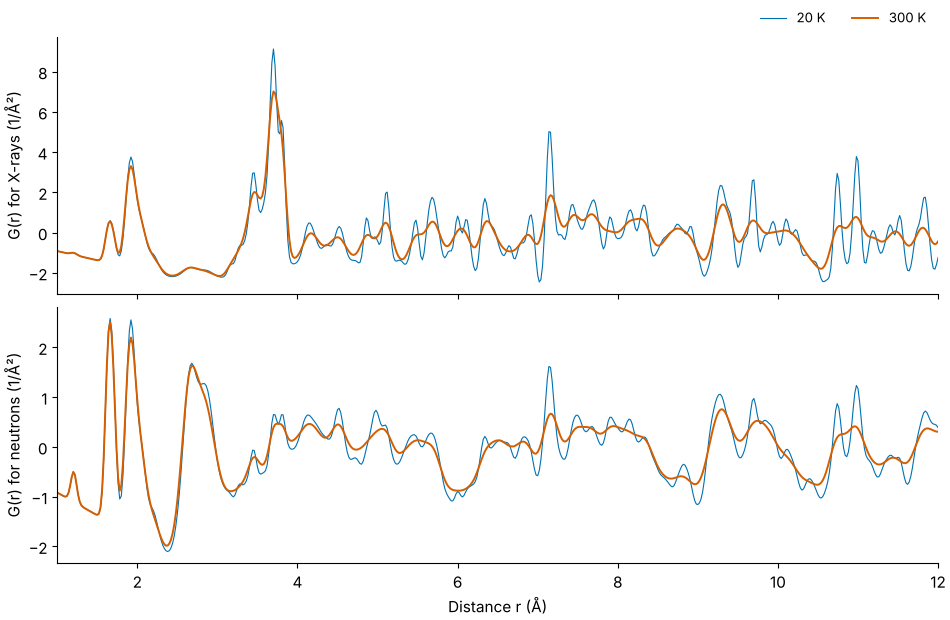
The reduced pair distribution function of S2 at 20 and 300 K, weighted for X-rays and for neutrons. The peaks' widths come from harmonic vibration alone, with no instrument's blur.

#### Kinetic energies and isotopes

An atom's kinetic energy K is half of its share of every mode's energy, and its mean force constant is its mass times its mean square angular frequency. K exceeds the classical 3kT/2 by an amount that, when hot, goes as the force constant over the mass, so among one element's sites the stiffest draws the heavy isotopes most. Modes too soft to count elsewhere are given their classical energy here. For a nominal isotope one unit heavier than the element's mean mass m, whether or not it has one, ln β = (K/kT − 3/2)/(m + 1), to first order in the mass. For the first site below at 300 K that is (57.906/25.852 − 1.5)/(16.00 + 1) = 43.53×10⁻³. Between two phases at equilibrium the difference of their 1000 ln β is the vibrational part of the fractionation, per thousand. In the heaviest elements the nucleus's size matters more.

| Element | Atoms | Nearest neighbour (Å) | K at 20 K (meV) | K at 300 K | K at 600 K | Force constant (N/m) | 1000 ln β at 300 K | At 600 K |
| --- | --- | --- | --- | --- | --- | --- | --- | --- |
| O | 1 | 1.632 | 44.731 | 57.906 | 88.484 | 293 | 43.53 | 12.43 |
| O | 1 | 1.917 | 40.793 | 54.878 | 86.670 | 244 | 36.64 | 10.37 |
| O | 1 | 1.615 | 43.214 | 58.340 | 89.095 | 315 | 44.51 | 13.13 |
| O | 1 | 1.702 | 44.864 | 57.339 | 87.959 | 277 | 42.24 | 11.84 |
| O | 1 | 1.924 | 40.093 | 54.278 | 86.260 | 232 | 35.27 | 9.90 |
| O | 1 | 1.712 | 43.125 | 56.475 | 87.515 | 265 | 40.27 | 11.33 |
| O | 1 | 1.916 | 40.971 | 55.016 | 86.739 | 246 | 36.95 | 10.45 |
| O | 1 | 1.684 | 43.562 | 56.994 | 87.849 | 275 | 41.45 | 11.71 |
| O | 1 | 1.836 | 42.899 | 56.125 | 87.385 | 263 | 39.47 | 11.18 |
| O | 1 | 1.866 | 42.793 | 55.777 | 87.106 | 255 | 38.68 | 10.87 |
| O | 1 | 1.635 | 44.143 | 57.963 | 88.620 | 298 | 43.66 | 12.59 |
| O | 1 | 1.207 | 34.275 | 57.910 | 90.786 | 406 | 43.54 | 15.05 |
| O | 1 | 1.683 | 43.373 | 57.093 | 87.921 | 277 | 41.68 | 11.79 |
| O | 1 | 1.629 | 45.238 | 58.240 | 88.690 | 299 | 44.29 | 12.67 |
| O | 1 | 1.678 | 43.086 | 56.707 | 87.733 | 272 | 40.80 | 11.58 |
| O | 1 | 1.207 | 34.151 | 57.902 | 90.778 | 405 | 43.52 | 15.04 |
| O | 1 | 1.871 | 42.236 | 55.620 | 87.023 | 252 | 38.32 | 10.77 |
| O | 1 | 1.875 | 41.689 | 55.407 | 86.935 | 250 | 37.84 | 10.67 |
| O | 1 | 1.897 | 42.956 | 55.998 | 87.238 | 258 | 39.18 | 11.02 |
| O | 1 | 1.633 | 42.948 | 57.024 | 87.978 | 280 | 41.52 | 11.86 |
| O | 1 | 1.921 | 40.334 | 54.439 | 86.370 | 235 | 35.64 | 10.03 |
| O | 1 | 1.615 | 43.641 | 58.463 | 89.154 | 316 | 44.79 | 13.20 |
| O | 1 | 1.672 | 42.147 | 56.378 | 87.642 | 271 | 40.05 | 11.48 |
| O | 1 | 1.673 | 41.220 | 55.493 | 86.999 | 252 | 38.04 | 10.74 |
| O | 1 | 1.726 | 41.715 | 55.635 | 87.018 | 252 | 38.36 | 10.77 |
| O | 1 | 1.677 | 42.635 | 56.343 | 87.490 | 265 | 39.97 | 11.30 |
| O | 1 | 1.674 | 45.370 | 58.111 | 88.517 | 293 | 43.99 | 12.47 |
| O | 1 | 1.868 | 42.685 | 55.732 | 87.087 | 254 | 38.58 | 10.84 |
| O | 1 | 1.880 | 43.162 | 55.946 | 87.176 | 256 | 39.07 | 10.94 |
| O | 1 | 1.644 | 44.182 | 57.718 | 88.390 | 291 | 43.10 | 12.33 |
| O | 1 | 1.206 | 32.674 | 57.637 | 90.690 | 404 | 42.91 | 14.94 |
| O | 1 | 1.701 | 43.898 | 57.122 | 87.866 | 274 | 41.74 | 11.73 |
| O | 1 | 1.631 | 44.725 | 57.880 | 88.463 | 293 | 43.47 | 12.41 |
| O | 1 | 1.697 | 45.707 | 57.781 | 88.179 | 282 | 43.24 | 12.09 |
| O | 1 | 1.206 | 34.852 | 58.096 | 90.920 | 410 | 43.96 | 15.21 |
| O | 1 | 1.877 | 42.716 | 56.107 | 87.334 | 261 | 39.43 | 11.13 |
| O | 1 | 1.888 | 42.309 | 55.485 | 86.929 | 250 | 38.02 | 10.66 |
| O | 1 | 1.921 | 42.557 | 55.555 | 86.942 | 250 | 38.18 | 10.68 |
| Se | 1 | 1.678 | 25.958 | 47.309 | 82.287 | 618 | 4.13 | 1.14 |
| Se | 1 | 1.673 | 24.924 | 46.723 | 81.937 | 571 | 3.84 | 1.06 |
| Se | 1 | 1.615 | 34.128 | 52.048 | 85.134 | 1005 | 6.42 | 1.83 |
| Se | 1 | 1.674 | 24.843 | 46.996 | 82.118 | 596 | 3.98 | 1.10 |
| Se | 1 | 1.672 | 25.233 | 46.761 | 81.953 | 573 | 3.86 | 1.06 |
| Se | 1 | 1.615 | 33.686 | 51.920 | 85.067 | 996 | 6.36 | 1.82 |
| Ta | 1 | 1.921 | 17.410 | 42.332 | 79.415 | 543 | 0.76 | 0.20 |
| Ta | 1 | 1.880 | 16.999 | 42.183 | 79.338 | 521 | 0.72 | 0.19 |
| Ta | 1 | 1.888 | 16.921 | 42.258 | 79.381 | 534 | 0.74 | 0.19 |
| Ta | 1 | 1.836 | 17.646 | 42.633 | 79.600 | 601 | 0.82 | 0.22 |
| Ta | 1 | 1.919 | 17.441 | 42.321 | 79.408 | 541 | 0.75 | 0.20 |
| Ta | 1 | 1.866 | 17.220 | 42.321 | 79.418 | 545 | 0.75 | 0.20 |
| Ta | 1 | 1.875 | 16.940 | 42.251 | 79.378 | 533 | 0.74 | 0.19 |
| Ta | 1 | 1.868 | 16.994 | 42.368 | 79.450 | 555 | 0.76 | 0.20 |

### Limits

As a test, six supercells were drawn from the harmonic phonons' own distribution of displacements, with zero-point motion. This is the rms force that the harmonic constants miss in them, as a share of the whole, at the first of 100, 300 and 600 K where it passes 40%. The test's supercell is smaller than the phonons', and has harmonic constants of its own. A large share need not shift an element's mean frequency much.

| T (K) | All atoms of S2 | O | Se | Ta |
| --- | --- | --- | --- | --- |
| 300 | 47% | 56% | 22% | 24% |

The motion is harmonic, so the peaks are symmetric. These values have no error bar of their own. With the force constants interpolated between the supercell's own wave vectors, S2 has imaginary modes down to 0.83i THz, which are left out of any sum that meets them. At q = (0, 0, −1/5) in the conventional cell's reciprocal axes, interpolation gives 0.83i THz, and a supercell that holds that wave vector gives 0.49 THz. So that mode is an artefact of the interpolation. False softness tends to overstate the atoms' thermal motion, and makes other values that hang on the lowest modes less sure. The potential has no spins, so magnetic order, its heat capacity and its coupling to the lattice are left out. In S2 47% of the rms force at 300 K isn't harmonic, so its values at that temperature and above are rough. No separate long-range electric term is added to the phonons, so the splitting of longitudinal from transverse optical modes is missing at Γ and rough near it.

## Optical properties of Ta4Se3O19 in polymorph S2

It is one ordered structure, in space group P1.

#### Set-up

The cell has 52 atoms, and these vectors in Å, which fix the axes x, y and z and all fractional coordinates: a₁ = (7.1538, 0.0056, 0.0078); a₂ = (1.6968, 9.5594, 0.0084); a₃ = (1.1880, 2.2218, 10.4510). The ground state is that of r²SCAN+rVV10 in VASP, at 600 eV on a 3×2×2 mesh, with 368 valence electrons. No Hubbard U is added. The spins are in the lowest collinear order that was found for a cell of 52 atoms, with opposed sublattices.

```
       N       E                     dE             d eps       ncg     rms          rms(c)
DAV:   1     0.492483812635E+04    0.49248E+04   -0.21510E+05  7424   0.182E+03
DAV:   2    -0.317723954179E+03   -0.52426E+04   -0.48993E+04 11952   0.934E+02
DAV:   3    -0.985105917710E+03   -0.66738E+03   -0.65772E+03 10904   0.302E+02
DAV:   4    -0.101967927947E+04   -0.34573E+02   -0.34327E+02 11056   0.724E+01
DAV:   5    -0.102097843489E+04   -0.12992E+01   -0.12922E+01 11784   0.142E+01
DAV:   6    -0.102104327706E+04   -0.64842E-01   -0.64542E-01 10992   0.307E+00    0.862E+01
DAV:   7    -0.830122681100E+03    0.19092E+03   -0.48549E+01 10360   0.229E+01    0.717E+01
DAV:   8    -0.811749505802E+03    0.18373E+02   -0.18758E+02 10880   0.471E+01    0.580E+01
DAV:   9    -0.833591183442E+03   -0.21842E+02   -0.16375E+02 11104   0.531E+01    0.314E+01
DAV:  10    -0.809844720996E+03    0.23746E+02   -0.67490E+01 11072   0.338E+01    0.122E+01
DAV:  11    -0.810802998606E+03   -0.95828E+00   -0.76195E+00 10664   0.920E+00    0.741E+00
DAV:  12    -0.810956827635E+03   -0.15383E+00   -0.13552E+00 12568   0.469E+00    0.738E+00
DAV:  13    -0.810972135153E+03   -0.15308E-01   -0.95659E-02 11248   0.121E+00    0.736E+00
DAV:  14    -0.810935806003E+03    0.36329E-01   -0.33145E-02 11808   0.106E+00    0.521E+00
DAV:  15    -0.810868949409E+03    0.66857E-01   -0.94323E-02 10760   0.119E+00    0.203E+00
DAV:  16    -0.810855765575E+03    0.13184E-01   -0.23950E-02 11392   0.691E-01    0.213E+00
DAV:  17    -0.810850027088E+03    0.57385E-02   -0.89725E-03 10880   0.355E-01    0.151E+00
DAV:  18    -0.810848615186E+03    0.14119E-02   -0.26673E-03 11256   0.203E-01    0.553E-01
DAV:  19    -0.810848145185E+03    0.47000E-03   -0.10651E-03 11088   0.148E-01    0.149E-01
DAV:  20    -0.810848094010E+03    0.51175E-04   -0.17482E-04 10312   0.521E-02    0.170E-01
DAV:  21    -0.810848073123E+03    0.20887E-04   -0.56997E-05  6464   0.384E-02    0.147E-01
DAV:  22    -0.810848080247E+03   -0.71239E-05   -0.56273E-05  6384   0.240E-02
   1 F= -.81084808E+03 E0= -.81084808E+03  d E =-.200331E-22  mag=     0.0000
```

Its density was then held while many empty bands were found on other meshes. ε₂ is the sum of the squared dipoles of all the vertical transitions at each energy, broadened by Gaussians of 0.1 eV, since tetrahedra need too much memory in so large a cell. This treats electrons and holes as independent, so it has no excitons, no local fields and no transitions that need a phonon. These are the optical run's main settings.

```
ENCUT = 600
NBANDS = 390
ISMEAR = 0
SIGMA = 0.1
ISPIN = 2
METAGGA = R2SCAN
LUSE_VDW = True
BPARAM = 11.95
CPARAM = 0.0093
ICHARG = 11
LOPTICS = True
OMEGAMAX = 120
NEDOS = 12001
CSHIFT = 1e-06
```

#### Convergence

On the 2×2×1 mesh VASP's real part begins with the static tensor:

```
  frequency dependent      REAL DIELECTRIC FUNCTION (independent particle, no local field effects) density-density
     E(ev)        X           Y           Z
    0.000000    4.133186    4.197743    4.187591
```

On the 3×3×2 mesh VASP's real part begins with the static tensor:

```
  frequency dependent      REAL DIELECTRIC FUNCTION (independent particle, no local field effects) density-density
     E(ev)        X           Y           Z
    0.000000    4.139173    4.196600    4.172567
```

| Mesh | Distinct points | Bands | Complete to (eV) | Least direct gap (eV) | ε₁(0) along x | Along y | Along z | Mean |
| --- | --- | --- | --- | --- | --- | --- | --- | --- |
| 2×2×1 | 4 | 400 | 24.75 | 2.551 | 4.133 | 4.197 | 4.187 | 4.172 |
| 3×3×2 | 10 | 400 | 24.79 | 2.551 | 4.139 | 4.196 | 4.172 | 4.169 |

A run is complete up to its top band's lowest level, measured from the valence top. VASP rounds the number of bands up to suit its processors, so two meshes can have unlike numbers. The finer mesh is the one used from here on. As a check, the static limit was also summed directly from the dipoles at the mesh's points, as ε = 1 + (8π e²/V) Σ w r²/ΔE, where r² is the squared dipole as a mean over x, y and z, with e² = 14.400 eV Å, V = 714.41 Å³ and w each point's weight with its spins. That gives 4.169, against 4.169 from VASP. Up to 22 eV, where both runs are complete, this sum is 4.015 on the coarser mesh and 4.012 on the finer. The table shows how this sum and the oscillator strengths build up with the transitions' energy.

| Up to (eV) | ε₁(0) so far | Electrons' worth of strength |
| --- | --- | --- |
| 3 | 1.001 | 0.01 |
| 4 | 1.044 | 0.31 |
| 5 | 1.470 | 4.95 |
| 6 | 2.013 | 13.45 |
| 7 | 2.422 | 22.34 |
| 8 | 2.708 | 30.63 |
| 9 | 2.916 | 38.42 |
| 10 | 3.097 | 46.89 |
| 12 | 3.400 | 65.72 |
| 14 | 3.610 | 83.89 |
| 16 | 3.752 | 100.40 |
| 18 | 3.861 | 116.69 |
| 20 | 3.948 | 132.96 |
| 22 | 4.012 | 147.43 |
| 24 | 4.064 | 161.72 |
| 26 | 4.096 | 172.03 |
| 28 | 4.111 | 177.56 |
| 30 | 4.118 | 180.67 |
| all | 4.169 | 226.30 |

A complete set of bands would give about the cell's 368 electrons, so 142 are missing, all in transitions above 24.79 eV. One electron's strength at the energy ΔE adds (4π e² ħ²/mV)/ΔE² = 1.93 eV²/ΔE² to the static permittivity. So the permittivity here is too low, by at most 142 × 1.93/24.79² = 0.45, and by less as far as those transitions lie higher.

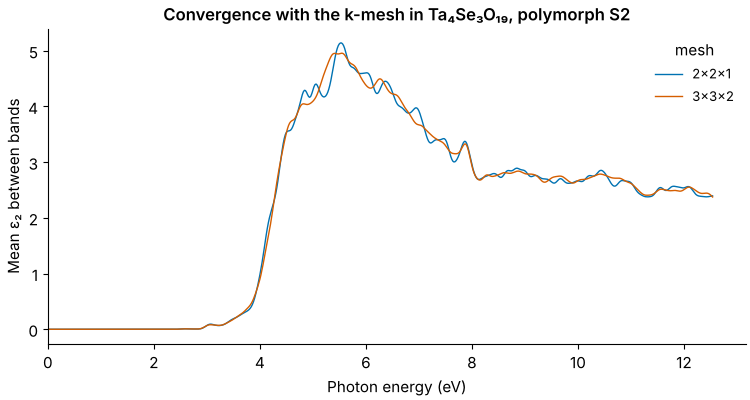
The mean ε₂ of transitions between bands on each k-mesh, as calculated, with no shift and no further smoothing.

#### The gap

The band edges were sought on the finer mesh and in a further run at the held density, at Γ and at the band edges' own points. These are VASP's levels in eV round the gap, where the edges and the least direct gap lie.

```
 spin component 2
 k-point     1 :       0.0000    0.0000    0.0000
  band No.  band energies     occupation
    183       2.1347      1.00000
    184       2.3024      1.00000
    185       4.8534      0.00000
    186       5.0652      0.00000
 spin component 2
 k-point     2 :       0.2500    0.0000    0.0000
  band No.  band energies     occupation
    183       2.1437      1.00000
    184       2.2952      1.00000
    185       4.8530      0.00000
    186       5.0562      0.00000
```

So r²SCAN+rVV10 has the valence top at Γ, spin 2 and the conduction bottom at (0.25, 0, 0), spin 2, and its gap is 4.8530 − 2.3024 = 2.551 eV. The least direct gap is 2.551 eV, at Γ, spin 2.

A semilocal functional tends to make gaps too narrow, so the levels were calculated again in the hybrid HSE06. A gap needs fewer k-points than a spectrum does. It was run at 500 eV on a 2×2×2 mesh, with the band edges' own points added at no weight where the mesh lacks them. r²SCAN was run first with the same settings and no rVV10, to give the starting orbitals and a gap to compare with.

```
 spin component 1
 k-point     1 :       0.0000    0.0000    0.0000
  band No.  band energies     occupation
    183       1.8249      1.00000
    184       1.9991      1.00000
    185       5.3981      0.00000
    186       5.4533      0.00000
 k-point     2 :       0.5000    0.0000    0.0000
  band No.  band energies     occupation
    183       1.8045      1.00000
    184       1.9697      1.00000
    185       5.3343      0.00000
    186       5.4605      0.00000
 k-point     3 :       0.0000    0.5000    0.0000
  band No.  band energies     occupation
    183       1.8270      1.00000
    184       1.9844      1.00000
    185       5.3825      0.00000
    186       5.4432      0.00000
 k-point     4 :       0.5000    0.5000    0.0000
  band No.  band energies     occupation
    183       1.8490      1.00000
    184       2.0024      1.00000
    185       5.3767      0.00000
    186       5.4878      0.00000
 k-point     5 :       0.0000    0.0000    0.5000
  band No.  band energies     occupation
    183       1.8267      1.00000
    184       1.9897      1.00000
    185       5.3994      0.00000
    186       5.4656      0.00000
 k-point     6 :       0.5000    0.0000    0.5000
  band No.  band energies     occupation
    183       1.8035      1.00000
    184       1.9836      1.00000
    185       5.3057      0.00000
    186       5.3826      0.00000
 k-point     7 :       0.0000    0.5000    0.5000
  band No.  band energies     occupation
    183       1.8352      1.00000
    184       1.9988      1.00000
    185       5.3588      0.00000
    186       5.4316      0.00000
 k-point     8 :       0.5000    0.5000    0.5000
  band No.  band energies     occupation
    183       1.8561      1.00000
    184       2.0069      1.00000
    185       5.3721      0.00000
    186       5.4698      0.00000
 k-point     9 :       0.2500    0.0000    0.0000
  band No.  band energies     occupation
    183       1.8114      1.00000
    184       1.9873      1.00000
    185       5.3613      0.00000
    186       5.4651      0.00000
 spin component 2
 k-point     1 :       0.0000    0.0000    0.0000
  band No.  band energies     occupation
    183       2.1396      1.00000
    184       2.3078      1.00000
    185       4.8613      0.00000
    186       5.0701      0.00000
 k-point     2 :       0.5000    0.0000    0.0000
  band No.  band energies     occupation
    183       2.1579      1.00000
    184       2.2923      1.00000
    185       4.8621      0.00000
    186       5.0528      0.00000
 k-point     3 :       0.0000    0.5000    0.0000
  band No.  band energies     occupation
    183       2.1414      1.00000
    184       2.2974      1.00000
    185       4.8635      0.00000
    186       5.0644      0.00000
 k-point     4 :       0.5000    0.5000    0.0000
  band No.  band energies     occupation
    183       2.1559      1.00000
    184       2.2964      1.00000
    185       4.8681      0.00000
    186       5.0596      0.00000
 k-point     5 :       0.0000    0.0000    0.5000
  band No.  band energies     occupation
    183       2.1398      1.00000
    184       2.3050      1.00000
    185       4.8625      0.00000
    186       5.0692      0.00000
 k-point     6 :       0.5000    0.0000    0.5000
  band No.  band energies     occupation
    183       2.1553      1.00000
    184       2.2847      1.00000
    185       4.8692      0.00000
    186       5.0533      0.00000
 k-point     7 :       0.0000    0.5000    0.5000
  band No.  band energies     occupation
    183       2.1424      1.00000
    184       2.2973      1.00000
    185       4.8671      0.00000
    186       5.0609      0.00000
 k-point     8 :       0.5000    0.5000    0.5000
  band No.  band energies     occupation
    183       2.1528      1.00000
    184       2.2985      1.00000
    185       4.8763      0.00000
    186       5.0600      0.00000
 k-point     9 :       0.2500    0.0000    0.0000
  band No.  band energies     occupation
    183       2.1486      1.00000
    184       2.3005      1.00000
    185       4.8609      0.00000
    186       5.0614      0.00000
```

Its gap is 4.8609 − 2.3078 = 2.553 eV, and its least direct gap among these few points 2.554 eV. The hybrid then took these settings and cycles.

```
ENCUT = 500
NBANDS = 208
ISPIN = 2
GGA = PE
LHFCALC = True
HFSCREEN = 0.20787
PRECFOCK = Fast
```

```
       N       E                     dE             d eps       ncg     rms          rms(c)
DAV:   1    -0.514582035103E+03   -0.51458E+03   -0.10561E+01  7968   0.117E+01    0.222E+02
DAV:   2    -0.514756477335E+03   -0.17444E+00   -0.16263E+00 13568   0.445E+00    0.310E+02
DAV:   3    -0.514726507001E+03    0.29970E-01   -0.78306E-02 12080   0.101E+00    0.260E+02
DAV:   4    -0.514716520516E+03    0.99865E-02   -0.35077E-02  9888   0.491E-01    0.207E+02
DAV:   5    -0.514717296921E+03   -0.77640E-03   -0.14431E-02 10368   0.346E-01    0.165E+02
DAV:   6    -0.514719156438E+03   -0.18595E-02   -0.44454E-03  7616   0.247E-01    0.131E+02
DAV:   7    -0.514720943910E+03   -0.17875E-02   -0.29377E-03  6000   0.195E-01    0.103E+02
DAV:   8    -0.514722439595E+03   -0.14957E-02   -0.20749E-03  5824   0.173E-01    0.834E+01
DAV:   9    -0.514723523772E+03   -0.10842E-02   -0.10070E-03  4640   0.136E-01    0.658E+01
DAV:  10    -0.514724262074E+03   -0.73830E-03   -0.83617E-04  4768   0.157E-01    0.518E+01
DAV:  11    -0.514724790074E+03   -0.52800E-03   -0.92468E-04  4960   0.137E-01    0.423E+01
DAV:  12    -0.514725159927E+03   -0.36985E-03   -0.52046E-04  4672   0.129E-01
   1 F= -.51472516E+03 E0= -.51472516E+03  d E =-.942679E-12  mag=    -0.0000
```

These are its levels at every point that was run.

```
 spin component 1
 k-point     1 :       0.0000    0.0000    0.0000
  band No.  band energies     occupation
    183       1.0520      1.00000
    184       1.3079      1.00000
    185       5.8751      0.00000
    186       5.9419      0.00000
 k-point     2 :       0.5000    0.0000    0.0000
  band No.  band energies     occupation
    183       1.1369      1.00000
    184       1.2965      1.00000
    185       5.8465      0.00000
    186       5.9053      0.00000
 k-point     3 :       0.0000    0.5000    0.0000
  band No.  band energies     occupation
    183       1.1118      1.00000
    184       1.2919      1.00000
    185       5.8685      0.00000
    186       5.9946      0.00000
 k-point     4 :       0.5000    0.5000    0.0000
  band No.  band energies     occupation
    183       1.1509      1.00000
    184       1.3404      1.00000
    185       5.8372      0.00000
    186       5.9663      0.00000
 k-point     5 :       0.0000    0.0000    0.5000
  band No.  band energies     occupation
    183       1.0973      1.00000
    184       1.2925      1.00000
    185       5.9764      0.00000
    186       6.0566      0.00000
 k-point     6 :       0.5000    0.0000    0.5000
  band No.  band energies     occupation
    183       1.1100      1.00000
    184       1.3222      1.00000
    185       5.6852      0.00000
    186       5.8859      0.00000
 k-point     7 :       0.0000    0.5000    0.5000
  band No.  band energies     occupation
    183       1.0454      1.00000
    184       1.3178      1.00000
    185       5.7983      0.00000
    186       5.9177      0.00000
 k-point     8 :       0.5000    0.5000    0.5000
  band No.  band energies     occupation
    183       1.1645      1.00000
    184       1.3511      1.00000
    185       5.9438      0.00000
    186       5.9882      0.00000
 k-point     9 :       0.2500    0.0000    0.0000
  band No.  band energies     occupation
    183       1.0988      1.00000
    184       1.3059      1.00000
    185       5.8244      0.00000
    186       5.9383      0.00000
 spin component 2
 k-point     1 :       0.0000    0.0000    0.0000
  band No.  band energies     occupation
    183       1.1289      1.00000
    184       1.3659      1.00000
    185       5.6089      0.00000
    186       5.8333      0.00000
 k-point     2 :       0.5000    0.0000    0.0000
  band No.  band energies     occupation
    183       1.1805      1.00000
    184       1.3479      1.00000
    185       5.5989      0.00000
    186       5.8195      0.00000
 k-point     3 :       0.0000    0.5000    0.0000
  band No.  band energies     occupation
    183       1.1379      1.00000
    184       1.3453      1.00000
    185       5.6052      0.00000
    186       5.8109      0.00000
 k-point     4 :       0.5000    0.5000    0.0000
  band No.  band energies     occupation
    183       1.2149      1.00000
    184       1.3580      1.00000
    185       5.5952      0.00000
    186       5.8380      0.00000
 k-point     5 :       0.0000    0.0000    0.5000
  band No.  band energies     occupation
    183       1.1291      1.00000
    184       1.3585      1.00000
    185       5.6107      0.00000
    186       5.8396      0.00000
 k-point     6 :       0.5000    0.0000    0.5000
  band No.  band energies     occupation
    183       1.1998      1.00000
    184       1.3500      1.00000
    185       5.6044      0.00000
    186       5.7122      0.00000
 k-point     7 :       0.0000    0.5000    0.5000
  band No.  band energies     occupation
    183       1.1547      1.00000
    184       1.3555      1.00000
    185       5.6143      0.00000
    186       5.7789      0.00000
 k-point     8 :       0.5000    0.5000    0.5000
  band No.  band energies     occupation
    183       1.2082      1.00000
    184       1.3741      1.00000
    185       5.6270      0.00000
    186       5.8440      0.00000
 k-point     9 :       0.2500    0.0000    0.0000
  band No.  band energies     occupation
    183       1.1513      1.00000
    184       1.3591      1.00000
    185       5.6012      0.00000
    186       5.8039      0.00000
```

The valence top lies at (0.5, 0.5, 0.5) in spin 2 and the conduction bottom at (0.5, 0.5, 0) in spin 2, so the gap is 5.5952 − 1.3741 = 4.221 eV. Among these points the least direct gap is 4.237 eV, at (0.5, 0.5, 0). At the same settings the hybrid thus changes the gap by +1.668 eV. Those settings, with no rVV10, a lower cutoff and fewer points, take the gap from r²SCAN+rVV10's 2.551 to 2.553 eV, which no error bar here covers. Against the gap of the spectrum's own bands, HSE06's lies 4.2211 − 2.5506 = 1.6705 eV higher. Moving all their empty levels up by that puts their least direct gap at 2.551 + 1.671 = 4.22 eV.

These are the gaps within each spin, from the levels of those two runs.

| Spin | r²SCAN (eV) | HSE06 (eV) | Change |
| --- | --- | --- | --- |
| 1 | 3.299 | 4.334 | +1.035 |
| 2 | 2.553 | 4.221 | +1.668 |

So one shift doesn't suit every transition. The table of error bars also has the values with all of them moved by 1.035 eV, which shows what that could do to the permittivity and index, and doesn't apply to the edge.

For an error bar both were run again on a 2×1×1 mesh. First r²SCAN, then HSE06:

```
 spin component 2
 k-point     1 :       0.0000    0.0000    0.0000
  band No.  band energies     occupation
    183       2.1390      1.00000
    184       2.3073      1.00000
    185       4.8638      0.00000
    186       5.0716      0.00000
 spin component 2
 k-point     3 :       0.2500    0.0000    0.0000
  band No.  band energies     occupation
    183       2.1481      1.00000
    184       2.3000      1.00000
    185       4.8633      0.00000
    186       5.0628      0.00000
```

```
 spin component 2
 k-point     1 :       0.0000    0.0000    0.0000
  band No.  band energies     occupation
    183       1.1250      1.00000
    184       1.3622      1.00000
    185       5.6137      0.00000
    186       5.8370      0.00000
 spin component 2
 k-point     2 :       0.5000    0.0000    0.0000
  band No.  band energies     occupation
    183       1.1779      1.00000
    184       1.3441      1.00000
    185       5.6040      0.00000
    186       5.8234      0.00000
```

Here the gaps are 4.8633 − 2.3073 = 2.556 eV and 5.6040 − 1.3622 = 4.242 eV, so the hybrid's change is +1.686 eV. HSE06's gaps on the two meshes differ by |4.2211 − 4.2418| = 0.0207 eV.

Spin–orbit coupling was left out, since no p, d or f shell of arsenic or a heavier element makes up 5% of either band edge.

#### Which transitions are allowed

A transition's oscillator strength along an axis is f = ΔE |r|² / (ħ²/2m), with r the dipole between its two states, read from VASP's file WAVEDER. It is added up over degenerate levels, for one spin. ħ²/2m is 3.810 eV Å². Here and below, physical constants are CODATA's. V1 is the highest filled band and C1 the lowest empty one. Here a transition counts as allowed if f reaches 0.05 along some axis, as forbidden if it stays under 0.001, and as weak in between. These are the lowest at the points of the further run, among those from at most the 11 highest filled bands to at most the 7 lowest empty ones, with r²SCAN+rVV10's own energies.

At Γ:

| ΔE (eV) | Spin | From | To | r² along x, y, z (Å²) | f along x | f along y | f along z | Kind |
| --- | --- | --- | --- | --- | --- | --- | --- | --- |
| 2.551 | 2 | V1 (O p 97%) | C1 (O p 95%) | 0.0011, 0.0045, 0.0014 | 0.0008 | 0.0030 | 0.0009 | weak |
| 2.719 | 2 | V2 (O p 98%) | C1 (O p 95%) | 0.0007, 0.0001, 0.0004 | 0.0005 | 0.0001 | 0.0003 | forbidden |
| 2.763 | 2 | V1 (O p 97%) | C2 (O p 96%) | 0.0008, 0.0006, 0.0004 | 0.0006 | 0.0004 | 0.0003 | forbidden |
| 2.930 | 2 | V2 (O p 98%) | C2 (O p 96%) | 0.0000, 0.0001, 0.0000 | 0.0000 | 0.0001 | 0.0000 | forbidden |
| 3.051 | 2 | V3 (O p 80% and Se p 11%) | C1 (O p 95%) | 0.0167, 0.0483, 0.0015 | 0.0134 | 0.0386 | 0.0012 | weak |
| 3.145 | 2 | V4 (O p 83%) | C1 (O p 95%) | 0.0020, 0.0002, 0.0211 | 0.0017 | 0.0001 | 0.0174 | weak |
| 3.254 | 2 | V1 (O p 97%) | C3 (Ta d 80% and O p 10%) | 0.0001, 0.0002, 0.0026 | 0.0001 | 0.0002 | 0.0022 | weak |
| 3.263 | 2 | V3 (O p 80% and Se p 11%) | C2 (O p 96%) | 0.0017, 0.0045, 0.0083 | 0.0014 | 0.0039 | 0.0071 | weak |
| 3.286 | 2 | V5 (O p 92%) | C1 (O p 95%) | 0.0005, 0.0000, 0.0004 | 0.0005 | 0.0000 | 0.0004 | forbidden |
| 3.315 | 2 | V1 (O p 97%) | C4 (Ta d 77% and O p 11%) | 0.0001, 0.0059, 0.0010 | 0.0001 | 0.0051 | 0.0009 | weak |
| 3.356 | 2 | V4 (O p 83%) | C2 (O p 96%) | 0.0013, 0.0001, 0.0004 | 0.0011 | 0.0001 | 0.0003 | weak |
| 3.369 | 2 | V6 (O p 93%) | C1 (O p 95%) | 0.0034, 0.0003, 0.0005 | 0.0030 | 0.0003 | 0.0004 | weak |

At (0.25, 0, 0):

| ΔE (eV) | Spin | From | To | r² along x, y, z (Å²) | f along x | f along y | f along z | Kind |
| --- | --- | --- | --- | --- | --- | --- | --- | --- |
| 2.558 | 2 | V1 (O p 97%) | C1 (O p 94%) | 0.0007, 0.0042, 0.0020 | 0.0004 | 0.0029 | 0.0013 | weak |
| 2.709 | 2 | V2 (O p 98%) | C1 (O p 94%) | 0.0002, 0.0004, 0.0005 | 0.0001 | 0.0003 | 0.0004 | forbidden |
| 2.761 | 2 | V1 (O p 97%) | C2 (O p 96%) | 0.0014, 0.0011, 0.0002 | 0.0010 | 0.0008 | 0.0001 | forbidden |
| 2.912 | 2 | V2 (O p 98%) | C2 (O p 96%) | 0.0001, 0.0001, 0.0001 | 0.0001 | 0.0001 | 0.0001 | forbidden |
| 3.042 | 2 | V3 (O p 80% and Se p 11%) | C1 (O p 94%) | 0.0117, 0.0452, 0.0056 | 0.0093 | 0.0361 | 0.0045 | weak |
| 3.115 | 2 | V4 (O p 83%) | C1 (O p 94%) | 0.0013, 0.0016, 0.0182 | 0.0010 | 0.0013 | 0.0149 | weak |
| 3.203 | 2 | V1 (O p 97%) | C3 (Ta d 75% and O p 13%) | 0.0025, 0.0009, 0.0023 | 0.0021 | 0.0007 | 0.0019 | weak |
| 3.245 | 2 | V3 (O p 80% and Se p 11%) | C2 (O p 96%) | 0.0148, 0.0044, 0.0059 | 0.0126 | 0.0037 | 0.0050 | weak |
| 3.305 | 2 | V5 (O p 92%) | C1 (O p 94%) | 0.0016, 0.0009, 0.0008 | 0.0014 | 0.0008 | 0.0007 | weak |
| 3.318 | 2 | V4 (O p 83%) | C2 (O p 96%) | 0.0032, 0.0010, 0.0006 | 0.0028 | 0.0009 | 0.0005 | weak |
| 3.342 | 2 | V1 (O p 97%) | C4 (Ta d 78% and O p 11%) | 0.0028, 0.0083, 0.0019 | 0.0024 | 0.0073 | 0.0017 | weak |
| 3.354 | 2 | V2 (O p 98%) | C3 (Ta d 75% and O p 13%) | 0.0001, 0.0007, 0.0002 | 0.0001 | 0.0006 | 0.0002 | forbidden |

The lowest transition, at Γ, goes from O p 97% to O p 95%. It is weak, with f = 0.003 along y. None of the transitions listed is allowed.

#### The spectrum

These are rows of VASP's imaginary part, every 0.1 eV and then every 0.5, on the 3×3×2 mesh, from just under the gap, before any shift.

```
  frequency dependent IMAGINARY DIELECTRIC FUNCTION (independent particle, no local field effects) density-density
     E(ev)      X         Y         Z
    2.300000    0.000005    0.000011    0.000006
    2.400000    0.000337    0.000776    0.000440
    2.500000    0.003312    0.007534    0.004483
    2.600000    0.005045    0.010700    0.006898
    2.700000    0.004856    0.005519    0.004519
    2.800000    0.004977    0.004831    0.003971
    2.900000    0.009790    0.023498    0.019543
    3.000000    0.036873    0.095110    0.069931
    3.100000    0.055967    0.090781    0.088297
    3.200000    0.085275    0.057190    0.066542
    3.300000    0.084731    0.076873    0.076000
    3.400000    0.102623    0.117055    0.150379
    3.500000    0.173333    0.172692    0.186634
    3.600000    0.269597    0.267937    0.192924
    3.700000    0.394885    0.320421    0.227860
    3.800000    0.563373    0.387990    0.291041
    3.900000    0.710092    0.610535    0.480746
    4.000000    0.960282    0.946373    0.780669
    4.100000    1.428896    1.508519    1.146640
    4.200000    1.845269    2.136313    1.659756
    4.300000    2.384813    2.629755    2.499770
    4.400000    2.984202    2.975020    3.275198
    4.500000    3.587855    3.394294    3.598911
    4.600000    3.773448    3.640661    3.831444
    4.700000    3.697658    3.897300    3.992150
    4.800000    3.769286    4.251581    4.077772
    4.900000    3.785976    4.408405    3.905996
    5.000000    3.920490    4.462761    3.878757
    5.100000    4.205241    4.341831    4.279122
    5.200000    4.256373    4.512117    4.863587
    5.300000    4.521751    4.705211    5.216106
    5.400000    4.786615    4.505627    5.634769
    5.500000    4.709685    4.577389    5.518106
    5.600000    4.811308    4.861760    5.089863
    5.700000    4.601593    4.997965    4.790183
    5.800000    4.632496    4.892508    4.609808
    5.900000    4.607467    4.463155    4.510789
    6.000000    4.458878    4.338771    4.356057
    6.100000    4.370803    4.376503    4.255346
    6.200000    4.515454    4.600834    4.229643
    6.300000    4.548254    4.619709    4.250397
    6.400000    4.326761    4.431288    4.175469
    6.500000    4.269822    4.317823    4.092455
    6.600000    4.322384    4.067996    4.154162
    6.700000    4.265112    3.817850    4.049458
    6.800000    4.111078    3.751050    3.819086
    6.900000    3.772179    3.620864    3.843982
    7.000000    3.656000    3.505510    3.858102
    7.100000    3.570610    3.523269    3.747021
    7.200000    3.516055    3.471205    3.561404
    7.300000    3.469883    3.447428    3.401407
    7.400000    3.312844    3.559832    3.256729
    7.500000    3.095047    3.632945    3.178507
    7.600000    2.915291    3.502918    3.117659
    7.700000    2.870484    3.425617    3.135168
    7.800000    2.845843    3.662774    3.203544
    7.900000    2.804135    3.858685    3.266213
    8.000000    2.560628    3.252058    2.967925
    8.100000    2.577826    2.876654    2.649206
    8.200000    2.565875    2.908408    2.654573
    8.300000    2.623061    2.977847    2.731219
    8.400000    2.758295    2.878971    2.604202
    8.500000    2.826892    2.836385    2.636719
    8.600000    2.851651    2.855060    2.718134
    8.700000    2.912493    2.832125    2.663040
    8.800000    2.899200    2.855154    2.694469
    8.900000    2.858866    2.863199    2.795200
    9.000000    2.878445    2.713881    2.809280
    9.100000    2.880876    2.645177    2.819506
    9.200000    2.755409    2.633520    2.898689
    9.300000    2.625601    2.632384    2.792345
    9.400000    2.550714    2.633473    2.758889
    9.500000    2.741052    2.683159    2.727545
    9.600000    2.775426    2.729372    2.735600
    9.700000    2.703530    2.736440    2.782018
    9.800000    2.784128    2.612927    2.625690
    9.900000    2.719086    2.602229    2.563930
   10.000000    2.782102    2.585146    2.642425
   10.100000    2.838855    2.552318    2.679871
   10.200000    2.850074    2.584142    2.688332
   10.300000    2.898102    2.687722    2.648610
   10.400000    2.955870    2.759962    2.659304
   10.500000    2.948813    2.704168    2.645758
   10.600000    2.833396    2.632528    2.711982
   10.700000    2.833958    2.612603    2.713692
   10.800000    2.827690    2.689157    2.608066
   10.900000    2.743283    2.689249    2.551895
   11.000000    2.718747    2.630707    2.499947
   11.100000    2.667779    2.496221    2.429566
   11.200000    2.594131    2.402922    2.318404
   11.300000    2.595988    2.382144    2.238885
   11.400000    2.589644    2.394985    2.283868
   11.500000    2.623249    2.477759    2.348168
   11.600000    2.594414    2.538095    2.411288
   11.700000    2.509527    2.545616    2.405016
   11.800000    2.472423    2.570595    2.436939
   11.900000    2.442430    2.533339    2.494171
   12.000000    2.424552    2.547462    2.554719
   12.100000    2.486534    2.533319    2.640901
   12.200000    2.500029    2.426118    2.572616
   12.300000    2.398189    2.384244    2.563922
   12.400000    2.324097    2.457851    2.552595
   12.500000    2.282356    2.452241    2.502287
   13.000000    1.886703    2.231750    2.206763
   13.500000    1.897108    1.854643    2.035500
   14.000000    1.610048    1.807922    1.844417
   14.500000    1.607190    1.741955    1.790292
   15.000000    1.885967    1.591949    1.673569
   15.500000    1.820783    1.695931    1.862306
   16.000000    1.484127    1.452302    1.459443
   16.500000    1.530561    1.412965    1.472766
   17.000000    1.558561    1.440325    1.450684
   17.500000    1.446840    1.458209    1.410632
   18.000000    1.345907    1.399229    1.389504
   18.500000    1.304115    1.398023    1.392992
   19.000000    1.293677    1.392196    1.307473
   19.500000    1.220270    1.298008    1.192307
   20.000000    1.142482    1.163159    1.160031
   20.500000    1.033459    1.096805    1.068481
   21.000000    1.051148    1.045490    1.018702
   21.500000    1.006796    1.036638    0.963128
   22.000000    0.970744    1.005726    1.002163
   22.500000    0.976627    1.042332    0.983065
   23.000000    0.965673    0.958058    0.956061
```

Every transition under 30 eV was moved up by the 1.671 eV that brings the gap to HSE06's, with its dipole kept, and ε₁ was found again. That takes the mean static permittivity from 4.17 to 3.61, with principal values from 3.50 to 3.78.

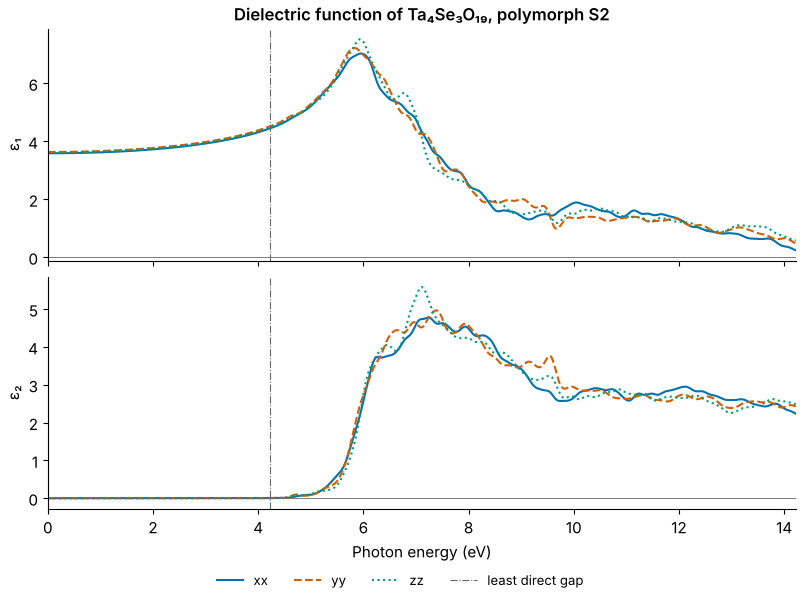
The real (top) and imaginary (bottom) diagonal parts of the dielectric tensor from independent transitions in r²SCAN+rVV10, moved up by 1.67 eV to HSE06's gap, smoothed by 0.05 eV.

The table gives the tensor that results, in the axes above, each value as a mean over 0.02 eV. The complex index is n + ik = √ε, the absorption coefficient is α = 4πk/λ, and the reflectance face on is |(√ε − 1)/(√ε + 1)|². In the table n, k and α are those of the mean of the tensor's diagonal, and R is the mean over its three principal polarisations.

| Energy (eV) | ε₁ xx | ε₁ yy | ε₁ zz | ε₁ xy | ε₁ xz | ε₁ yz | ε₂ xx | ε₂ yy | ε₂ zz | ε₂ xy | ε₂ xz | ε₂ yz | n | k | α (1/µm) | R (%) |
| --- | --- | --- | --- | --- | --- | --- | --- | --- | --- | --- | --- | --- | --- | --- | --- | --- |
| 0.0 | 3.59 | 3.63 | 3.61 | 0.08 | 0.05 | 0.12 | 0.00 | 0.00 | 0.00 | 0.00 | 0.00 | 0.00 | 1.900 | 0.000 | 0.00 | 9.6 |
| 0.5 | 3.59 | 3.64 | 3.62 | 0.08 | 0.05 | 0.12 | 0.00 | 0.00 | 0.00 | 0.00 | 0.00 | 0.00 | 1.902 | 0.000 | 0.00 | 9.7 |
| 1.0 | 3.62 | 3.66 | 3.65 | 0.08 | 0.05 | 0.12 | 0.00 | 0.00 | 0.00 | 0.00 | 0.00 | 0.00 | 1.908 | 0.000 | 0.00 | 9.8 |
| 1.5 | 3.66 | 3.71 | 3.69 | 0.09 | 0.05 | 0.12 | 0.00 | 0.00 | 0.00 | 0.00 | 0.00 | 0.00 | 1.919 | 0.000 | 0.00 | 9.9 |
| 2.0 | 3.72 | 3.77 | 3.75 | 0.09 | 0.05 | 0.13 | 0.00 | 0.00 | 0.00 | 0.00 | 0.00 | 0.00 | 1.936 | 0.000 | 0.00 | 10.2 |
| 2.5 | 3.81 | 3.86 | 3.84 | 0.09 | 0.06 | 0.13 | 0.00 | 0.00 | 0.00 | 0.00 | 0.00 | 0.00 | 1.958 | 0.000 | 0.00 | 10.5 |
| 3.0 | 3.92 | 3.98 | 3.95 | 0.10 | 0.06 | 0.14 | 0.00 | 0.00 | 0.00 | 0.00 | 0.00 | 0.00 | 1.988 | 0.000 | 0.00 | 10.9 |
| 3.3 | 4.01 | 4.07 | 4.04 | 0.11 | 0.06 | 0.14 | 0.00 | 0.00 | 0.00 | 0.00 | 0.00 | 0.00 | 2.010 | 0.000 | 0.00 | 11.3 |
| 3.4 | 4.05 | 4.10 | 4.08 | 0.11 | 0.06 | 0.14 | 0.00 | 0.00 | 0.00 | 0.00 | 0.00 | 0.00 | 2.019 | 0.000 | 0.00 | 11.4 |
| 3.5 | 4.08 | 4.14 | 4.12 | 0.11 | 0.06 | 0.15 | 0.00 | 0.00 | 0.00 | 0.00 | 0.00 | 0.00 | 2.028 | 0.000 | 0.00 | 11.5 |
| 3.6 | 4.12 | 4.18 | 4.15 | 0.11 | 0.06 | 0.15 | 0.00 | 0.00 | 0.00 | 0.00 | 0.00 | 0.00 | 2.038 | 0.000 | 0.00 | 11.7 |
| 3.7 | 4.16 | 4.22 | 4.20 | 0.12 | 0.06 | 0.15 | 0.00 | 0.00 | 0.00 | 0.00 | 0.00 | 0.00 | 2.048 | 0.000 | 0.00 | 11.8 |
| 3.8 | 4.21 | 4.27 | 4.24 | 0.12 | 0.06 | 0.15 | 0.00 | 0.00 | 0.00 | 0.00 | 0.00 | 0.00 | 2.059 | 0.000 | 0.00 | 12.0 |
| 3.9 | 4.26 | 4.32 | 4.29 | 0.12 | 0.07 | 0.15 | 0.00 | 0.00 | 0.00 | 0.00 | 0.00 | 0.00 | 2.071 | 0.000 | 0.00 | 12.2 |
| 4.0 | 4.31 | 4.38 | 4.34 | 0.13 | 0.07 | 0.15 | 0.00 | 0.00 | 0.00 | 0.00 | 0.00 | 0.00 | 2.084 | 0.000 | 0.00 | 12.3 |
| 4.1 | 4.37 | 4.44 | 4.40 | 0.14 | 0.07 | 0.16 | 0.00 | 0.00 | 0.00 | 0.00 | 0.00 | 0.00 | 2.098 | 0.000 | 0.00 | 12.6 |
| 4.2 | 4.43 | 4.50 | 4.47 | 0.14 | 0.07 | 0.16 | 0.00 | 0.00 | 0.00 | 0.00 | 0.00 | 0.00 | 2.113 | 0.000 | 0.00 | 12.8 |
| 4.3 | 4.50 | 4.56 | 4.53 | 0.14 | 0.07 | 0.17 | 0.00 | 0.01 | 0.01 | 0.01 | 0.00 | -0.01 | 2.128 | 0.002 | 0.07 | 13.0 |
| 4.4 | 4.57 | 4.64 | 4.61 | 0.15 | 0.07 | 0.17 | 0.01 | 0.01 | 0.00 | 0.00 | 0.00 | 0.00 | 2.146 | 0.001 | 0.05 | 13.3 |
| 4.5 | 4.66 | 4.74 | 4.70 | 0.16 | 0.07 | 0.16 | 0.00 | 0.01 | 0.00 | 0.00 | 0.00 | 0.00 | 2.168 | 0.001 | 0.05 | 13.6 |
| 4.6 | 4.76 | 4.86 | 4.81 | 0.18 | 0.06 | 0.16 | 0.02 | 0.04 | 0.03 | 0.02 | -0.02 | -0.02 | 2.193 | 0.007 | 0.31 | 14.0 |
| 4.7 | 4.86 | 4.92 | 4.89 | 0.17 | 0.08 | 0.20 | 0.04 | 0.11 | 0.08 | 0.06 | -0.03 | -0.05 | 2.211 | 0.017 | 0.82 | 14.2 |
| 4.8 | 4.97 | 4.98 | 4.95 | 0.14 | 0.11 | 0.22 | 0.07 | 0.08 | 0.09 | 0.05 | -0.03 | -0.01 | 2.229 | 0.017 | 0.84 | 14.5 |
| 4.9 | 5.07 | 5.12 | 5.07 | 0.14 | 0.12 | 0.21 | 0.09 | 0.06 | 0.06 | 0.04 | -0.03 | -0.01 | 2.256 | 0.015 | 0.76 | 14.9 |
| 5.0 | 5.21 | 5.29 | 5.24 | 0.14 | 0.14 | 0.22 | 0.09 | 0.09 | 0.09 | 0.02 | -0.01 | -0.01 | 2.290 | 0.020 | 1.00 | 15.4 |
| 5.1 | 5.39 | 5.45 | 5.37 | 0.16 | 0.16 | 0.23 | 0.12 | 0.13 | 0.17 | 0.01 | 0.00 | -0.01 | 2.325 | 0.030 | 1.55 | 15.9 |
| 5.2 | 5.59 | 5.64 | 5.49 | 0.17 | 0.18 | 0.24 | 0.21 | 0.20 | 0.19 | -0.01 | 0.04 | -0.01 | 2.361 | 0.042 | 2.20 | 16.4 |
| 5.3 | 5.78 | 5.81 | 5.68 | 0.22 | 0.17 | 0.27 | 0.30 | 0.29 | 0.20 | -0.02 | 0.08 | -0.02 | 2.400 | 0.055 | 2.93 | 17.0 |
| 5.4 | 6.00 | 6.02 | 5.92 | 0.27 | 0.15 | 0.31 | 0.45 | 0.33 | 0.24 | 0.00 | 0.10 | -0.01 | 2.446 | 0.070 | 3.83 | 17.6 |
| 5.5 | 6.17 | 6.34 | 6.24 | 0.32 | 0.14 | 0.35 | 0.60 | 0.43 | 0.32 | 0.04 | 0.13 | 0.04 | 2.502 | 0.090 | 5.03 | 18.4 |
| 5.6 | 6.44 | 6.71 | 6.60 | 0.32 | 0.11 | 0.36 | 0.76 | 0.69 | 0.57 | 0.11 | 0.15 | 0.11 | 2.569 | 0.131 | 7.44 | 19.4 |
| 5.7 | 6.77 | 7.05 | 6.90 | 0.35 | 0.12 | 0.33 | 1.08 | 1.09 | 0.88 | 0.14 | 0.19 | 0.21 | 2.635 | 0.193 | 11.16 | 20.4 |
| 5.8 | 6.92 | 7.24 | 7.22 | 0.35 | -0.02 | 0.15 | 1.57 | 1.70 | 1.28 | 0.25 | 0.31 | 0.30 | 2.684 | 0.283 | 16.63 | 21.4 |
| 5.9 | 7.02 | 7.19 | 7.53 | 0.31 | -0.20 | -0.08 | 1.99 | 2.30 | 1.88 | 0.33 | 0.22 | 0.11 | 2.718 | 0.379 | 22.65 | 22.2 |
| 6.0 | 7.03 | 6.96 | 7.50 | 0.19 | -0.30 | 0.01 | 2.56 | 2.74 | 2.79 | 0.44 | 0.10 | -0.20 | 2.722 | 0.495 | 30.12 | 22.8 |
| 6.1 | 6.88 | 6.83 | 6.99 | 0.03 | -0.40 | 0.26 | 3.15 | 3.10 | 3.39 | 0.38 | -0.16 | -0.31 | 2.693 | 0.597 | 36.89 | 23.0 |
| 6.2 | 6.38 | 6.55 | 6.59 | 0.03 | -0.14 | 0.50 | 3.72 | 3.50 | 3.66 | 0.31 | -0.46 | -0.24 | 2.641 | 0.686 | 43.13 | 23.1 |
| 6.3 | 5.82 | 6.30 | 6.21 | -0.02 | 0.09 | 0.62 | 3.73 | 3.67 | 3.88 | 0.32 | -0.32 | -0.13 | 2.577 | 0.729 | 46.55 | 22.7 |
| 6.4 | 5.65 | 6.17 | 5.89 | -0.09 | 0.04 | 0.81 | 3.73 | 4.02 | 4.04 | 0.27 | -0.34 | 0.04 | 2.549 | 0.771 | 50.01 | 22.7 |
| 6.5 | 5.44 | 5.76 | 5.50 | -0.16 | 0.22 | 0.74 | 3.77 | 4.32 | 4.05 | 0.19 | -0.49 | 0.39 | 2.494 | 0.811 | 53.44 | 22.5 |
| 6.6 | 5.37 | 5.38 | 5.41 | -0.17 | 0.50 | 0.55 | 3.83 | 4.45 | 3.86 | 0.04 | -0.37 | 0.46 | 2.462 | 0.821 | 54.94 | 22.3 |
| 6.7 | 5.31 | 5.00 | 5.61 | -0.05 | 0.55 | 0.46 | 4.00 | 4.42 | 3.96 | -0.08 | -0.22 | 0.47 | 2.453 | 0.841 | 57.14 | 22.3 |
| 6.8 | 5.09 | 4.93 | 5.70 | 0.07 | 0.70 | 0.41 | 4.24 | 4.35 | 4.45 | -0.06 | -0.12 | 0.50 | 2.455 | 0.886 | 61.04 | 22.8 |
| 6.9 | 4.93 | 4.79 | 5.34 | 0.13 | 0.76 | 0.31 | 4.29 | 4.61 | 5.00 | -0.05 | 0.19 | 0.51 | 2.434 | 0.952 | 66.56 | 23.3 |
| 7.0 | 4.80 | 4.33 | 4.93 | 0.23 | 0.56 | 0.31 | 4.63 | 4.67 | 5.32 | -0.03 | 0.41 | 0.46 | 2.392 | 1.019 | 72.27 | 23.6 |
| 7.1 | 4.32 | 4.24 | 4.21 | 0.31 | 0.43 | 0.34 | 4.74 | 4.45 | 5.66 | 0.09 | 0.45 | 0.54 | 2.323 | 1.066 | 76.70 | 23.6 |
| 7.2 | 4.09 | 4.25 | 3.44 | 0.25 | 0.26 | 0.23 | 4.77 | 4.68 | 5.41 | 0.24 | 0.57 | 0.68 | 2.264 | 1.094 | 79.84 | 23.5 |
| 7.3 | 3.68 | 3.93 | 3.11 | 0.14 | -0.02 | 0.03 | 4.76 | 4.90 | 4.98 | 0.25 | 0.44 | 0.62 | 2.193 | 1.113 | 82.34 | 23.2 |
| 7.4 | 3.54 | 3.50 | 3.01 | 0.12 | 0.04 | 0.03 | 4.58 | 5.01 | 4.71 | 0.15 | 0.22 | 0.56 | 2.142 | 1.112 | 83.43 | 22.8 |
| 7.5 | 3.37 | 3.00 | 2.92 | 0.28 | 0.13 | -0.09 | 4.65 | 4.77 | 4.58 | 0.16 | 0.22 | 0.54 | 2.086 | 1.119 | 85.05 | 22.5 |
| 7.6 | 3.11 | 2.96 | 2.77 | 0.28 | 0.17 | -0.10 | 4.57 | 4.40 | 4.49 | 0.41 | 0.26 | 0.40 | 2.038 | 1.100 | 84.70 | 21.9 |
| 7.7 | 2.98 | 3.02 | 2.68 | 0.02 | 0.15 | -0.03 | 4.42 | 4.34 | 4.31 | 0.48 | 0.31 | 0.39 | 2.015 | 1.081 | 84.33 | 21.4 |
| 7.8 | 2.98 | 3.04 | 2.67 | -0.10 | 0.12 | -0.11 | 4.38 | 4.43 | 4.23 | 0.34 | 0.34 | 0.44 | 2.014 | 1.079 | 85.31 | 21.4 |
| 7.9 | 2.83 | 2.81 | 2.62 | -0.12 | 0.06 | -0.19 | 4.56 | 4.64 | 4.23 | 0.22 | 0.40 | 0.32 | 2.001 | 1.118 | 89.55 | 21.9 |
| 8.0 | 2.47 | 2.42 | 2.47 | -0.01 | -0.10 | -0.15 | 4.50 | 4.57 | 4.24 | 0.14 | 0.35 | 0.17 | 1.940 | 1.144 | 92.76 | 22.0 |
| 8.1 | 2.34 | 2.22 | 2.34 | 0.05 | -0.07 | 0.03 | 4.30 | 4.39 | 4.15 | 0.23 | 0.16 | 0.10 | 1.892 | 1.131 | 92.82 | 21.5 |
| 8.2 | 2.31 | 2.02 | 2.30 | -0.02 | 0.07 | 0.15 | 4.28 | 4.27 | 4.11 | 0.30 | 0.16 | 0.23 | 1.867 | 1.130 | 93.92 | 21.3 |
| 8.3 | 2.09 | 1.87 | 2.11 | -0.17 | 0.09 | 0.16 | 4.32 | 3.98 | 4.15 | 0.26 | 0.27 | 0.35 | 1.822 | 1.139 | 95.84 | 21.3 |
| 8.4 | 1.85 | 1.93 | 1.90 | -0.16 | 0.03 | 0.11 | 4.22 | 3.78 | 3.96 | 0.06 | 0.30 | 0.49 | 1.777 | 1.122 | 95.56 | 20.7 |
| 8.5 | 1.59 | 1.90 | 1.95 | -0.02 | 0.02 | -0.07 | 4.02 | 3.74 | 3.81 | 0.00 | 0.32 | 0.56 | 1.743 | 1.106 | 95.28 | 20.2 |
| 8.6 | 1.59 | 1.87 | 1.90 | 0.10 | -0.05 | -0.24 | 3.71 | 3.56 | 3.86 | 0.04 | 0.36 | 0.46 | 1.718 | 1.079 | 94.06 | 19.7 |
| 8.7 | 1.62 | 1.97 | 1.73 | 0.14 | -0.14 | -0.26 | 3.65 | 3.50 | 3.84 | 0.17 | 0.28 | 0.28 | 1.709 | 1.071 | 94.48 | 19.5 |
| 8.8 | 1.57 | 1.96 | 1.56 | 0.06 | -0.10 | -0.17 | 3.54 | 3.52 | 3.69 | 0.21 | 0.21 | 0.23 | 1.682 | 1.065 | 95.00 | 19.2 |
| 8.9 | 1.54 | 1.94 | 1.49 | 0.09 | -0.07 | -0.15 | 3.51 | 3.45 | 3.51 | 0.18 | 0.20 | 0.23 | 1.661 | 1.051 | 94.78 | 18.9 |
| 9.0 | 1.41 | 2.02 | 1.47 | 0.10 | -0.05 | -0.11 | 3.43 | 3.47 | 3.36 | 0.26 | 0.23 | 0.20 | 1.646 | 1.038 | 94.66 | 18.5 |
| 9.1 | 1.31 | 1.96 | 1.50 | 0.04 | -0.08 | -0.08 | 3.26 | 3.61 | 3.23 | 0.32 | 0.26 | 0.25 | 1.630 | 1.032 | 95.22 | 18.3 |
| 9.2 | 1.30 | 1.76 | 1.54 | -0.06 | -0.13 | -0.12 | 3.02 | 3.61 | 3.15 | 0.29 | 0.20 | 0.22 | 1.602 | 1.017 | 94.86 | 17.9 |
| 9.3 | 1.43 | 1.70 | 1.60 | -0.01 | -0.06 | -0.02 | 2.90 | 3.46 | 3.12 | 0.17 | 0.16 | 0.23 | 1.598 | 0.989 | 93.21 | 17.2 |
| 9.4 | 1.47 | 1.79 | 1.61 | 0.14 | 0.00 | -0.04 | 2.86 | 3.46 | 3.15 | 0.26 | 0.21 | 0.33 | 1.608 | 0.982 | 93.52 | 17.1 |
| 9.5 | 1.50 | 1.70 | 1.55 | 0.09 | 0.00 | -0.11 | 2.86 | 3.76 | 3.24 | 0.52 | 0.33 | 0.46 | 1.617 | 1.016 | 97.82 | 17.7 |
| 9.6 | 1.40 | 1.08 | 1.27 | -0.26 | -0.16 | -0.42 | 2.72 | 3.73 | 3.21 | 0.55 | 0.37 | 0.45 | 1.533 | 1.051 | 102.26 | 18.4 |
| 9.7 | 1.57 | 0.94 | 1.15 | -0.35 | -0.21 | -0.49 | 2.55 | 3.10 | 2.86 | 0.31 | 0.27 | 0.10 | 1.468 | 0.966 | 94.99 | 16.9 |
| 9.8 | 1.67 | 1.25 | 1.36 | -0.33 | -0.18 | -0.28 | 2.58 | 2.86 | 2.62 | 0.20 | 0.24 | -0.05 | 1.495 | 0.898 | 89.20 | 15.2 |
| 9.9 | 1.78 | 1.41 | 1.54 | -0.26 | -0.18 | -0.16 | 2.57 | 2.95 | 2.69 | 0.08 | 0.28 | 0.00 | 1.538 | 0.889 | 89.24 | 15.1 |
| 10.0 | 1.88 | 1.33 | 1.47 | -0.15 | -0.23 | -0.12 | 2.64 | 2.94 | 2.69 | 0.14 | 0.30 | -0.01 | 1.538 | 0.897 | 90.94 | 15.3 |
| 10.1 | 1.88 | 1.35 | 1.57 | -0.22 | -0.32 | -0.01 | 2.80 | 2.86 | 2.59 | 0.18 | 0.31 | 0.05 | 1.547 | 0.889 | 91.01 | 15.2 |
| 10.2 | 1.80 | 1.40 | 1.66 | -0.24 | -0.41 | 0.00 | 2.83 | 2.84 | 2.68 | 0.11 | 0.22 | 0.16 | 1.556 | 0.895 | 92.55 | 15.4 |
| 10.3 | 1.78 | 1.39 | 1.59 | -0.21 | -0.41 | -0.08 | 2.87 | 2.86 | 2.71 | 0.10 | 0.16 | 0.24 | 1.552 | 0.906 | 94.57 | 15.6 |
| 10.4 | 1.70 | 1.39 | 1.64 | -0.25 | -0.49 | -0.14 | 2.91 | 2.83 | 2.66 | 0.07 | 0.12 | 0.18 | 1.547 | 0.905 | 95.40 | 15.7 |
| 10.5 | 1.61 | 1.37 | 1.69 | -0.17 | -0.53 | -0.12 | 2.90 | 2.88 | 2.72 | -0.02 | -0.06 | 0.21 | 1.547 | 0.915 | 97.40 | 15.8 |
| 10.6 | 1.58 | 1.24 | 1.64 | -0.10 | -0.44 | -0.21 | 2.84 | 2.82 | 2.81 | 0.05 | -0.19 | 0.22 | 1.530 | 0.923 | 99.21 | 15.9 |
| 10.7 | 1.56 | 1.26 | 1.58 | -0.13 | -0.34 | -0.25 | 2.89 | 2.68 | 2.79 | 0.08 | -0.25 | 0.17 | 1.519 | 0.918 | 99.52 | 15.7 |
| 10.8 | 1.41 | 1.31 | 1.59 | -0.14 | -0.26 | -0.30 | 2.85 | 2.65 | 2.86 | 0.08 | -0.29 | 0.14 | 1.512 | 0.921 | 100.82 | 15.7 |
| 10.9 | 1.37 | 1.35 | 1.43 | -0.19 | -0.12 | -0.34 | 2.72 | 2.64 | 2.89 | 0.08 | -0.33 | 0.02 | 1.493 | 0.920 | 101.69 | 15.6 |
| 11.0 | 1.43 | 1.36 | 1.38 | -0.18 | -0.01 | -0.28 | 2.58 | 2.62 | 2.76 | 0.00 | -0.23 | -0.07 | 1.481 | 0.897 | 99.96 | 15.0 |
| 11.1 | 1.61 | 1.40 | 1.39 | -0.10 | 0.00 | -0.24 | 2.59 | 2.65 | 2.76 | 0.01 | -0.17 | -0.15 | 1.502 | 0.887 | 99.83 | 14.8 |
| 11.2 | 1.60 | 1.39 | 1.36 | -0.10 | -0.02 | -0.12 | 2.78 | 2.69 | 2.71 | 0.05 | -0.12 | -0.20 | 1.507 | 0.905 | 102.77 | 15.2 |
| 11.3 | 1.47 | 1.34 | 1.38 | -0.12 | -0.03 | -0.02 | 2.74 | 2.75 | 2.76 | 0.08 | -0.21 | -0.20 | 1.497 | 0.918 | 105.12 | 15.4 |
| 11.4 | 1.52 | 1.22 | 1.24 | -0.19 | 0.12 | 0.12 | 2.73 | 2.70 | 2.75 | 0.06 | -0.22 | -0.14 | 1.477 | 0.924 | 106.80 | 15.6 |
| 11.5 | 1.45 | 1.24 | 1.24 | -0.17 | 0.22 | 0.13 | 2.78 | 2.60 | 2.59 | -0.03 | -0.10 | 0.00 | 1.460 | 0.909 | 105.99 | 15.2 |
| 11.6 | 1.47 | 1.26 | 1.35 | -0.09 | 0.23 | 0.10 | 2.71 | 2.60 | 2.58 | -0.03 | 0.05 | 0.04 | 1.469 | 0.895 | 105.23 | 14.9 |
| 11.7 | 1.49 | 1.25 | 1.35 | -0.09 | 0.13 | 0.10 | 2.81 | 2.57 | 2.66 | 0.00 | 0.14 | 0.09 | 1.478 | 0.907 | 107.54 | 15.1 |
| 11.8 | 1.41 | 1.30 | 1.30 | -0.06 | 0.08 | 0.09 | 2.84 | 2.55 | 2.69 | 0.01 | 0.15 | 0.13 | 1.474 | 0.913 | 109.22 | 15.2 |
| 11.9 | 1.38 | 1.36 | 1.23 | -0.08 | 0.03 | 0.04 | 2.87 | 2.62 | 2.68 | 0.04 | 0.17 | 0.18 | 1.475 | 0.923 | 111.33 | 15.4 |
| 12.0 | 1.32 | 1.30 | 1.22 | -0.10 | 0.02 | 0.00 | 2.92 | 2.72 | 2.65 | 0.01 | 0.18 | 0.17 | 1.470 | 0.939 | 114.17 | 15.8 |
| 12.1 | 1.22 | 1.18 | 1.20 | -0.05 | -0.04 | -0.03 | 2.96 | 2.75 | 2.65 | -0.01 | 0.23 | 0.16 | 1.455 | 0.957 | 117.42 | 16.1 |
| 12.2 | 1.07 | 1.09 | 1.20 | -0.02 | -0.13 | 0.00 | 2.93 | 2.68 | 2.67 | 0.06 | 0.20 | 0.13 | 1.432 | 0.963 | 119.13 | 16.3 |
| 12.3 | 1.04 | 1.08 | 1.12 | -0.05 | -0.15 | 0.02 | 2.82 | 2.62 | 2.73 | 0.11 | 0.13 | 0.19 | 1.415 | 0.962 | 119.88 | 16.2 |
| 12.4 | 1.02 | 1.12 | 0.99 | -0.13 | -0.09 | -0.02 | 2.84 | 2.62 | 2.68 | 0.11 | 0.12 | 0.26 | 1.406 | 0.965 | 121.30 | 16.3 |
| 12.5 | 0.91 | 1.06 | 0.95 | -0.14 | -0.13 | -0.13 | 2.80 | 2.70 | 2.59 | 0.06 | 0.20 | 0.26 | 1.386 | 0.973 | 123.31 | 16.5 |
| 12.6 | 0.89 | 0.95 | 0.93 | -0.15 | -0.21 | -0.16 | 2.73 | 2.67 | 2.54 | 0.06 | 0.18 | 0.19 | 1.365 | 0.970 | 123.82 | 16.5 |
| 12.7 | 0.85 | 0.85 | 0.90 | -0.18 | -0.26 | -0.17 | 2.71 | 2.60 | 2.48 | 0.00 | 0.17 | 0.15 | 1.343 | 0.968 | 124.54 | 16.5 |
| 12.8 | 0.81 | 0.84 | 0.87 | -0.11 | -0.33 | -0.15 | 2.65 | 2.46 | 2.41 | -0.04 | 0.11 | 0.14 | 1.319 | 0.949 | 123.13 | 16.1 |
| 12.9 | 0.83 | 0.91 | 0.89 | -0.06 | -0.35 | -0.17 | 2.59 | 2.40 | 2.28 | 0.04 | 0.03 | 0.12 | 1.314 | 0.922 | 120.55 | 15.5 |
| 13.0 | 0.82 | 0.96 | 1.02 | -0.15 | -0.38 | -0.16 | 2.60 | 2.38 | 2.24 | 0.06 | -0.05 | 0.09 | 1.326 | 0.907 | 119.56 | 15.2 |
| 13.1 | 0.81 | 1.03 | 1.10 | -0.17 | -0.33 | -0.14 | 2.59 | 2.41 | 2.30 | -0.01 | -0.17 | 0.10 | 1.342 | 0.907 | 120.37 | 15.1 |
| 13.2 | 0.74 | 1.03 | 1.11 | -0.12 | -0.24 | -0.16 | 2.63 | 2.50 | 2.38 | -0.03 | -0.20 | 0.12 | 1.350 | 0.928 | 124.09 | 15.6 |
| 13.3 | 0.66 | 0.96 | 1.07 | -0.14 | -0.20 | -0.18 | 2.57 | 2.54 | 2.41 | -0.05 | -0.19 | 0.08 | 1.333 | 0.940 | 126.72 | 15.9 |
| 13.4 | 0.64 | 0.90 | 1.06 | -0.06 | -0.17 | -0.19 | 2.49 | 2.56 | 2.41 | -0.08 | -0.21 | 0.08 | 1.323 | 0.940 | 127.65 | 15.9 |
| 13.5 | 0.63 | 0.82 | 1.07 | -0.02 | -0.13 | -0.21 | 2.47 | 2.56 | 2.45 | 0.01 | -0.21 | 0.04 | 1.318 | 0.946 | 129.39 | 16.0 |
| 13.6 | 0.63 | 0.79 | 1.05 | -0.12 | -0.12 | -0.18 | 2.42 | 2.52 | 2.50 | 0.05 | -0.24 | -0.02 | 1.310 | 0.946 | 130.44 | 16.0 |
| 13.7 | 0.65 | 0.73 | 1.02 | -0.16 | -0.06 | -0.15 | 2.43 | 2.55 | 2.59 | -0.03 | -0.26 | 0.00 | 1.314 | 0.962 | 133.54 | 16.4 |
| 13.8 | 0.59 | 0.63 | 0.86 | -0.11 | 0.01 | -0.17 | 2.51 | 2.50 | 2.63 | -0.09 | -0.26 | -0.01 | 1.291 | 0.987 | 137.99 | 17.1 |
| 13.9 | 0.44 | 0.61 | 0.78 | -0.03 | 0.08 | -0.16 | 2.48 | 2.40 | 2.57 | -0.09 | -0.19 | -0.07 | 1.259 | 0.987 | 139.04 | 17.2 |
| 14.0 | 0.37 | 0.67 | 0.73 | -0.02 | 0.06 | -0.09 | 2.36 | 2.40 | 2.56 | -0.03 | -0.14 | -0.10 | 1.244 | 0.980 | 139.12 | 17.1 |
| 14.1 | 0.35 | 0.61 | 0.64 | -0.03 | 0.04 | -0.02 | 2.32 | 2.47 | 2.54 | -0.01 | -0.14 | -0.09 | 1.232 | 0.992 | 141.76 | 17.4 |
| 14.2 | 0.24 | 0.48 | 0.57 | -0.05 | 0.08 | 0.03 | 2.24 | 2.43 | 2.48 | 0.00 | -0.15 | -0.03 | 1.194 | 0.999 | 143.72 | 17.8 |
| 14.5 | 0.40 | 0.48 | 0.52 | -0.06 | 0.12 | -0.03 | 1.83 | 2.26 | 2.31 | 0.00 | -0.04 | 0.05 | 1.151 | 0.927 | 136.27 | 16.1 |
| 15.0 | 0.52 | 0.33 | 0.45 | -0.07 | 0.03 | 0.01 | 1.93 | 1.89 | 2.19 | 0.00 | 0.08 | 0.12 | 1.114 | 0.900 | 136.79 | 15.6 |
| 15.5 | 0.39 | 0.42 | 0.38 | -0.08 | -0.15 | -0.19 | 1.68 | 1.90 | 1.82 | 0.01 | 0.04 | 0.19 | 1.058 | 0.850 | 133.56 | 14.7 |
| 16.0 | 0.59 | 0.50 | 0.43 | -0.05 | -0.13 | -0.22 | 1.55 | 1.65 | 1.81 | -0.12 | -0.13 | -0.03 | 1.061 | 0.787 | 127.57 | 13.0 |
| 16.5 | 0.80 | 0.44 | 0.44 | -0.08 | 0.09 | -0.21 | 1.60 | 1.65 | 1.62 | 0.04 | -0.12 | -0.03 | 1.067 | 0.762 | 127.43 | 12.4 |
| 17.0 | 0.72 | 0.53 | 0.62 | -0.04 | 0.02 | -0.19 | 2.17 | 1.52 | 1.87 | -0.10 | -0.19 | -0.18 | 1.136 | 0.816 | 140.65 | 13.3 |
| 17.5 | 0.34 | 0.39 | 0.28 | 0.07 | 0.01 | 0.06 | 1.48 | 1.46 | 1.46 | -0.07 | 0.00 | -0.04 | 0.960 | 0.765 | 135.63 | 13.3 |
| 18.0 | 0.48 | 0.48 | 0.44 | 0.06 | 0.02 | 0.09 | 1.43 | 1.41 | 1.44 | 0.04 | 0.00 | 0.03 | 0.990 | 0.718 | 131.03 | 11.6 |
| 18.5 | 0.52 | 0.48 | 0.41 | -0.01 | 0.04 | 0.05 | 1.48 | 1.48 | 1.43 | 0.01 | 0.03 | 0.03 | 1.001 | 0.731 | 137.03 | 11.8 |
| 19.0 | 0.37 | 0.50 | 0.37 | 0.00 | -0.02 | -0.01 | 1.49 | 1.48 | 1.47 | 0.01 | 0.02 | 0.06 | 0.988 | 0.749 | 144.20 | 12.4 |
| 19.5 | 0.30 | 0.41 | 0.38 | 0.01 | -0.02 | -0.02 | 1.42 | 1.45 | 1.37 | -0.02 | -0.01 | 0.07 | 0.954 | 0.739 | 146.10 | 12.6 |
| 20.0 | 0.30 | 0.33 | 0.32 | 0.02 | 0.01 | -0.04 | 1.37 | 1.38 | 1.37 | 0.04 | 0.02 | 0.03 | 0.929 | 0.739 | 149.89 | 12.9 |
| 20.5 | 0.32 | 0.33 | 0.29 | -0.02 | 0.00 | -0.02 | 1.31 | 1.39 | 1.31 | -0.01 | 0.06 | 0.04 | 0.918 | 0.729 | 151.37 | 12.8 |
| 21.0 | 0.27 | 0.25 | 0.20 | -0.01 | -0.05 | -0.09 | 1.25 | 1.32 | 1.22 | -0.01 | 0.04 | 0.05 | 0.873 | 0.723 | 153.81 | 13.4 |
| 21.5 | 0.22 | 0.18 | 0.21 | -0.06 | -0.04 | -0.09 | 1.17 | 1.22 | 1.18 | 0.02 | -0.01 | 0.00 | 0.840 | 0.709 | 154.45 | 13.7 |
| 22.0 | 0.20 | 0.18 | 0.20 | -0.03 | -0.04 | -0.07 | 1.07 | 1.13 | 1.12 | 0.01 | -0.01 | -0.02 | 0.812 | 0.682 | 152.18 | 13.4 |
| 22.5 | 0.27 | 0.23 | 0.20 | -0.02 | -0.02 | -0.06 | 1.04 | 1.05 | 1.01 | 0.01 | -0.02 | -0.03 | 0.804 | 0.642 | 146.41 | 12.4 |
| 23.0 | 0.25 | 0.23 | 0.24 | -0.03 | 0.00 | -0.05 | 1.06 | 1.04 | 0.99 | 0.00 | -0.01 | -0.02 | 0.805 | 0.640 | 149.14 | 12.2 |
| 23.5 | 0.20 | 0.22 | 0.25 | -0.02 | -0.02 | -0.02 | 0.98 | 0.99 | 1.00 | -0.01 | 0.00 | -0.02 | 0.787 | 0.629 | 149.82 | 12.3 |
| 24.0 | 0.24 | 0.21 | 0.24 | -0.03 | 0.01 | -0.01 | 0.98 | 1.01 | 0.98 | -0.01 | -0.02 | -0.03 | 0.789 | 0.627 | 152.51 | 12.2 |
| 24.5 | 0.16 | 0.09 | 0.13 | 0.01 | -0.02 | -0.06 | 1.02 | 0.99 | 0.99 | -0.01 | 0.02 | 0.01 | 0.753 | 0.664 | 164.86 | 14.3 |
| 25.0 | 0.09 | 0.06 | 0.09 | -0.01 | 0.00 | -0.03 | 0.96 | 0.91 | 0.91 | -0.02 | 0.00 | -0.02 | 0.712 | 0.650 | 164.79 | 15.1 |

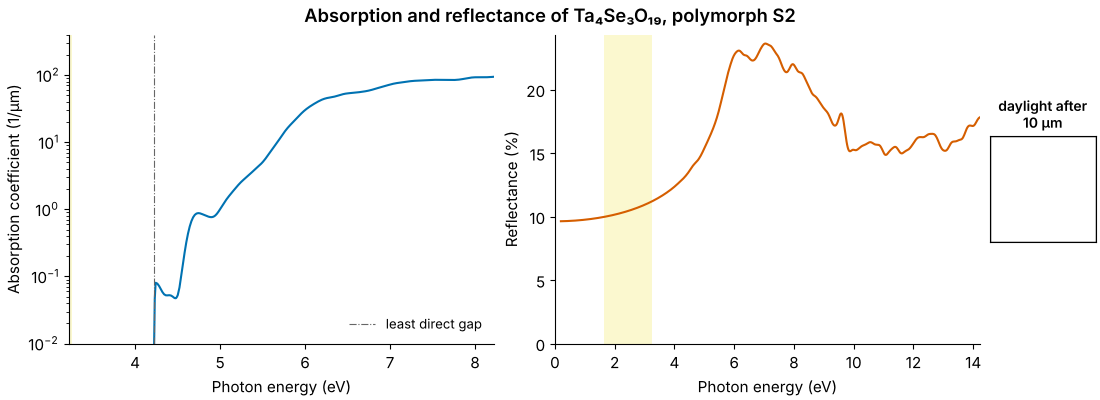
The absorption coefficient of the mean permittivity (left), and the reflectance face on as a mean over polarisations, smoothed by 0.05 eV (middle), moved up by 1.67 eV to HSE06's gap. Yellow marks the visible range. The square is the colour of daylight after 10 µm of the crystal, with no loss to reflection.

Daylight that has passed 10 µm of the crystal has the CIELAB coordinates L* 100, a* 0, b* 0, which is colourless. With no shift it has L* 99, a* -10, b* 25, which is yellow-green. Daylight and the eye are the CIE's standards, D65 and the observer of 1931. Excitons, which are left out, absorb below the gap, and so could colour it.

These are the most prominent peaks of the mean ε₂ between bands below 14 eV, after smoothing by 0.1 eV. The shares are those of the transitions within 0.25 eV of each, by the shells on which they start and end.

| Energy (eV) | ε₂ | Largest shares |
| --- | --- | --- |
| 7.16 | 4.92 | O p → Ta d 58% and O p → O p 20% |

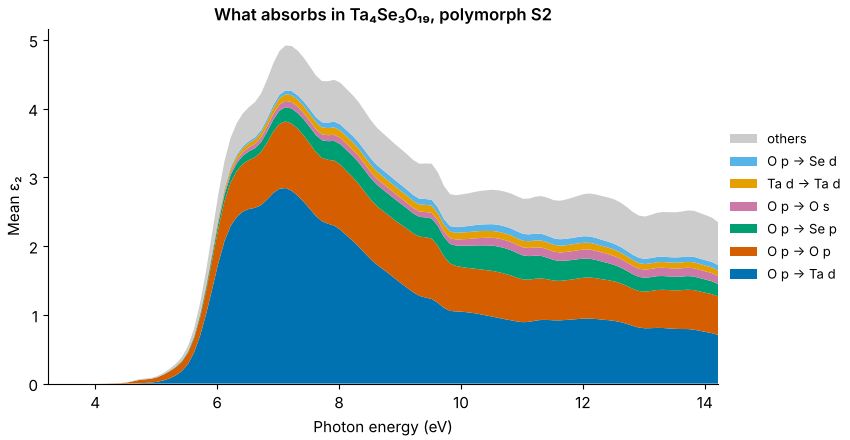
The mean ε₂, moved up by 1.67 eV to HSE06's gap, smoothed by 0.1 eV and split by the shells on which its transitions start and end. The shares are those at the coarser mesh's points, by the states' weights in the atoms' spheres.

#### Energy loss and films

A fast electron loses energy in proportion to −Im(1/ε), which peaks at a plasmon, where ε₁ passes through zero. A peak at which ε₁ stays far from zero comes from transitions between bands, and the main plasmon can lie above the range shown. Local fields, which are left out, move such peaks, and transitions above 30 eV count here only by their static part. The curve is highest near the end of its range, and isn't reliable there, since local fields can damp such a rise strongly and the calculated bands are running out.

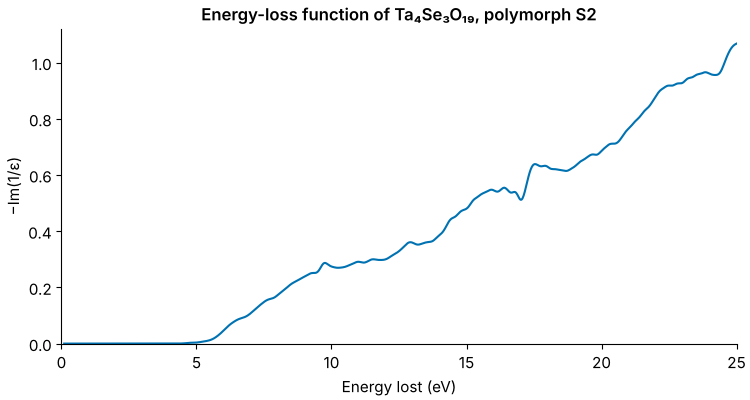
The loss function of the mean permittivity, as fast electrons would see it at small angles, moved up by 1.67 eV to HSE06's gap, smoothed by 0.1 eV.

A free-standing film of thickness d passes the share |(1 − r²) e^(iδ) / (1 − r² e^(2iδ))|² of the light, with r = (√ε − 1)/(√ε + 1) and δ = 2π √ε d/λ. The table gives it in %, for the mean permittivity.

| Wavelength (nm) | 50 nm | 200 nm | 1000 nm |
| --- | --- | --- | --- |
| 193 | 5.0 | 0.0 | 0.0 |
| 248 | 89.7 | 53.4 | 23.6 |
| 355 | 64.1 | 73.7 | 64.4 |
| 405 | 64.3 | 99.4 | 88.3 |
| 486 | 67.6 | 68.4 | 97.7 |
| 589 | 72.7 | 73.7 | 68.0 |
| 656 | 75.8 | 87.7 | 94.5 |
| 1064 | 87.9 | 77.6 | 69.4 |
| 1550 | 93.7 | 67.7 | 68.1 |
| 2500 | 97.4 | 76.0 | 68.0 |

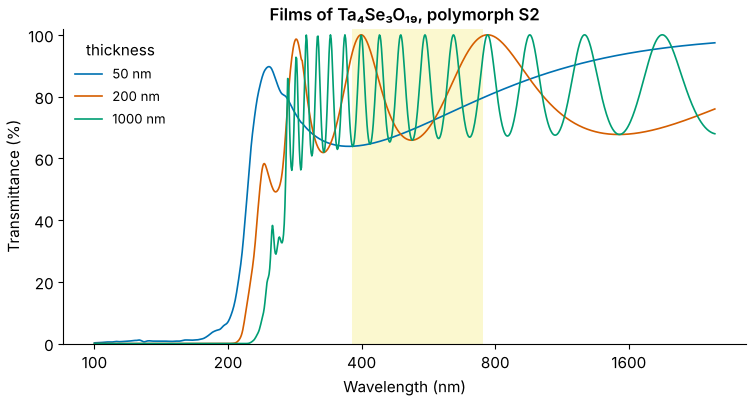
The transmittance of free-standing films of fine grains, with their interference fringes, moved up by 1.67 eV to HSE06's gap. Yellow marks the visible range.

#### Refractive index

Under the gap the principal indices are the roots of the tensor's eigenvalues, and the birefringence is the greatest less the least. The lattice's part, which lowers the index in the infrared, is left out.

| Wavelength (nm) | Least | Middle | Greatest | Mean | Birefringence |
| --- | --- | --- | --- | --- | --- |
| 355 | 1.991 | 2.008 | 2.082 | 2.027 | 0.090 |
| 405 | 1.958 | 1.974 | 2.044 | 1.992 | 0.086 |
| 486 | 1.928 | 1.943 | 2.010 | 1.960 | 0.082 |
| 589 | 1.908 | 1.922 | 1.988 | 1.939 | 0.080 |
| 656 | 1.900 | 1.914 | 1.979 | 1.931 | 0.079 |
| 1064 | 1.881 | 1.895 | 1.958 | 1.911 | 0.077 |
| 1550 | 1.875 | 1.889 | 1.951 | 1.905 | 0.076 |
| 2500 | 1.872 | 1.886 | 1.948 | 1.902 | 0.076 |
| 5000 | 1.870 | 1.884 | 1.946 | 1.900 | 0.076 |

The Abbe number is (n₅₈₉ − 1)/(n₄₈₆ − n₆₅₆) = 0.9393/0.02895 = 32. Infrared phonons and excitons, which are missing, would both lower it.

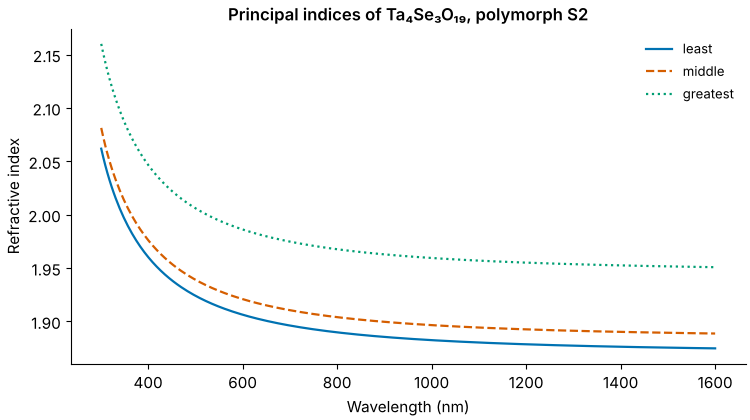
The three principal refractive indices where the crystal doesn't absorb by direct transitions, moved up by 1.67 eV to HSE06's gap. The lattice's part is left out.

Up to 3.17 eV the mean permittivity fits Sellmeier's form n² = 1.9373 + 1.6727 λ²/(λ² − 0.02893), with λ in µm, and misses by 7.9e-05 as a root mean square. From it come the group index, n − λ dn/dλ, and the dispersion of the group velocity, λ³/(2πc²) d²n/dλ². The lattice's part, which turns the dispersion negative in the infrared, is left out.

| Wavelength (nm) | Index | Group index | Dispersion (fs²/mm) |
| --- | --- | --- | --- |
| 405 | 1.992 | 2.210 | 587 |
| 486 | 1.960 | 2.096 | 408 |
| 589 | 1.940 | 2.025 | 296 |
| 656 | 1.931 | 1.998 | 253 |
| 1064 | 1.912 | 1.935 | 137 |
| 1550 | 1.905 | 1.916 | 90 |
| 2500 | 1.902 | 1.906 | 55 |

#### Error bars

Each value was found again from the coarser mesh's spectrum, and with the gap raised by its own error bar. Its error bar is the root of the sum of the two changes' squares. That covers the sampling of the Brillouin zone alone. The last column has each value with r²SCAN+rVV10's own gap, and so shows how much it hangs on the functional. Neither covers excitons, local fields or the lattice's motion.

|  | Finer mesh | Coarser mesh | Gap raised by its error bar | ± | Shifted by 1.03 eV | With no shift |
| --- | --- | --- | --- | --- | --- | --- |
| Mean electronic permittivity after the shift | 3.610 | 3.612 | 3.604 | 0.006 | 3.794 | 4.169 |
| Least principal permittivity | 3.497 | 3.498 | 3.491 | 0.005 | 3.670 | 4.025 |
| Greatest principal permittivity | 3.785 | 3.791 | 3.779 | 0.009 | 3.984 | 4.392 |
| Mean index at 589 nm | 1.9393 | 1.9399 | 1.9376 | 0.0019 | 1.9986 | 2.1269 |
| Birefringence at 589 nm without local fields | 0.0800 | 0.0817 | 0.0799 | 0.0017 | 0.0861 | 0.0995 |
| Abbe number | 32.4 | 32.4 | 32.7 | 0.2 | 26.0 | – |
| Energy at which absorption first reaches 1 per µm (eV) | 4.999 | 5.005 | 5.019 | 0.021 | 4.394 | 3.425 |
| Absorption 0.5 eV above the least direct gap (1/µm) | 0.87 | 0.96 | 0.87 | 0.10 | 0.74 | 0.55 |
| Absorption 1 eV above the least direct gap (1/µm) | 2.36 | 2.36 | 2.37 | 0.01 | 2.06 | 1.57 |
| Reflectance at 589 nm (%) | 10.21 | 10.22 | 10.19 | 0.03 | 11.09 | 12.99 |

The error bar of HSE06's gaps is the 0.0207 eV between its two meshes, and covers the mesh alone.

#### Limits

The shift rests on HSE06. Another hybrid can give another gap, which the error bars don't cover.

Local fields differ between the axes, so they can change the birefringence by far more than its error bar here. A self-consistent response to a field includes them, and this spectrum doesn't.

Gaussians at a few k-points give the absorption just above the edge as separate bumps, and what they spill under the least direct gap is cut from ε₂ but kept in ε₁. So the onset and any thin film's efficiency are rough.

Transitions within an open shell (d–d or f–f), which are weak but can set a crystal's colour, aren't described by independent electrons. Nor are the multiplets and the pull of a hole left in such a shell, so an edge that starts on one is rough.



Further known sources of error: the limited number of empty bands.

## Carrier masses of Ta4Se3O19 (S2)

The bands are VASP's, in r²SCAN, with a Hubbard U where the polymorph has one.

The values are those of state S2, which stands for the polymorph.

### The bands

The cell, in Å, is the one relaxed in r²SCAN+rVV10, with 52 atoms. Tensors below are in its Cartesian frame, directions in square brackets are the nearest short multiples of its vectors, within 8°, and k-points are fractions of its reciprocal vectors.

```
    7.1538     0.0056     0.0078
    1.6968     9.5594     0.0084
    1.1880     2.2218    10.4510
```

The density was found in r²SCAN without spin–orbit coupling, in VASP, with plane waves to 500 eV on a 4×3×3 mesh. rVV10, which serves the forces, is left out. No Hubbard term is added. The moments were started opposed, as in the lowest of the calculated orders that fit this cell, and the cell ended with 0.0 μB. That state is kept at every temperature.

VASP printed these iterations, with the energy, its change and the residuals:

```
       N       E                     dE             d eps       ncg     rms          rms(c)
DAV:   1     0.404940140337E+04    0.40494E+04   -0.20049E+05 17632   0.157E+03
DAV:   2    -0.543100818248E+03   -0.45925E+04   -0.43709E+04 28528   0.763E+02
DAV:   3    -0.101169654493E+04   -0.46860E+03   -0.46331E+03 25176   0.223E+02
DAV:   4    -0.103278319092E+04   -0.21087E+02   -0.20962E+02 26480   0.503E+01
DAV:   5    -0.103338795524E+04   -0.60476E+00   -0.60189E+00 27144   0.818E+00
DAV:   6    -0.103341183772E+04   -0.23882E-01   -0.23793E-01 26528   0.164E+00    0.924E+01
DAV:   7    -0.842012753699E+03    0.19140E+03   -0.48584E+01 24048   0.216E+01    0.794E+01
DAV:   8    -0.822913268935E+03    0.19099E+02   -0.17986E+02 25832   0.423E+01    0.649E+01
DAV:   9    -0.863734633202E+03   -0.40821E+02   -0.24694E+02 25504   0.586E+01    0.427E+01
DAV:  10    -0.821325598180E+03    0.42409E+02   -0.12656E+02 25416   0.419E+01    0.116E+01
DAV:  11    -0.822667509421E+03   -0.13419E+01   -0.95202E+00 25328   0.967E+00    0.656E+00
DAV:  12    -0.822715541707E+03   -0.48032E-01   -0.14849E+00 27112   0.451E+00    0.839E+00
DAV:  13    -0.822742186668E+03   -0.26645E-01   -0.13719E-01 26000   0.134E+00    0.699E+00
DAV:  14    -0.822734009151E+03    0.81775E-02   -0.27739E-02 25736   0.792E-01    0.331E+00
DAV:  15    -0.822702375848E+03    0.31633E-01   -0.53025E-02 25536   0.969E-01    0.170E+00
DAV:  16    -0.822693610153E+03    0.87657E-02   -0.14484E-02 26048   0.500E-01    0.220E+00
DAV:  17    -0.822692475129E+03    0.11350E-02   -0.11607E-03 23560   0.120E-01    0.193E+00
DAV:  18    -0.822690248269E+03    0.22269E-02   -0.18211E-03 25504   0.167E-01    0.136E+00
DAV:  19    -0.822688338413E+03    0.19099E-02   -0.33605E-03 26000   0.257E-01    0.439E-01
DAV:  20    -0.822687689107E+03    0.64931E-03   -0.13851E-03 23704   0.138E-01    0.171E-01
DAV:  21    -0.822687540038E+03    0.14907E-03   -0.96426E-05 10640   0.546E-02    0.955E-02
DAV:  22    -0.822687499693E+03    0.40345E-04   -0.23529E-04 13480   0.447E-02    0.619E-02
DAV:  23    -0.822687475672E+03    0.24021E-04   -0.48701E-05 10640   0.436E-02    0.108E-02
DAV:  24    -0.822687484699E+03   -0.90264E-05   -0.18837E-05 10640   0.180E-02
   1 F= -.82268748E+03 E0= -.82268748E+03  d E =-.682878E-19  mag=    -0.0000
```

Transport needs the bands' slopes within a few kT of each edge, which a uniform mesh smooths over where a valley is narrow. So the levels were found on a 6×6×4 mesh. No band bends sharply enough near an edge to need a finer spacing there. The mesh has 76 distinct k-points. 32 valence and 14 conduction levels come within 1.2 eV of the edges, and BoltzTraP2 fitted each by a Fourier series that reaches 104 Å in real space. The density, the levels and the fit took 7968 s on 16 CPUs (AMD EPYC).

These are the levels in eV that VASP returned at those k-points, beginning with the nearest to either edge. V1 is the highest valence level and C1 the lowest conduction level.

| k | V3 | V2 | V1 | C1 | C2 | C3 |
| --- | --- | --- | --- | --- | --- | --- |
| (0, 0, 0) | 1.9991 | 2.1394 | 2.3076 | 4.8614 | 5.0702 | 5.3979 |
| (0.167, 0, −0.25) | 1.9945 | 2.1443 | 2.3030 | 4.8597 | 5.0649 | 5.3777 |
| (0, 0, 0.25) | 1.9944 | 2.1396 | 2.3063 | 4.8621 | 5.0698 | 5.3987 |
| (0.167, 0.167, −0.25) | 1.9947 | 2.1436 | 2.3044 | 4.8605 | 5.0661 | 5.3933 |
| (0.167, 0, 0) | 1.9936 | 2.1438 | 2.3041 | 4.8609 | 5.0657 | 5.3783 |
| (0.167, −0.167, −0.25) | 1.9916 | 2.1454 | 2.2998 | 4.8611 | 5.0619 | 5.3555 |
| (0.333, 0, 0) | 1.9794 | 2.1530 | 2.2964 | 4.8612 | 5.0571 | 5.3457 |
| (0.333, 0, −0.25) | 1.9867 | 2.1528 | 2.2943 | 4.8612 | 5.0575 | 5.3453 |
| (0.167, 0.167, 0) | 1.9986 | 2.1431 | 2.3052 | 4.8614 | 5.0671 | 5.3927 |
| (0, 0.167, 0) | 1.9943 | 2.1398 | 2.3050 | 4.8619 | 5.0687 | 5.3947 |
| (0, 0, 0.5) | 1.9897 | 2.1396 | 2.3048 | 4.8626 | 5.0693 | 5.3992 |
| (0.5, 0, 0) | 1.9697 | 2.1577 | 2.2921 | 4.8621 | 5.0529 | 5.3341 |
| (0, 0.167, 0.25) | 1.9964 | 2.1402 | 2.3045 | 4.8635 | 5.0682 | 5.3927 |
| (0, 0.167, −0.25) | 1.9871 | 2.1400 | 2.3036 | 4.8623 | 5.0680 | 5.3953 |
| (0.333, −0.167, −0.25) | 1.9869 | 2.1529 | 2.2943 | 4.8623 | 5.0561 | 5.3340 |
| (0.167, −0.167, 0) | 1.9851 | 2.1450 | 2.2999 | 4.8625 | 5.0631 | 5.3623 |
| (0.333, 0.167, 0) | 1.9904 | 2.1520 | 2.2992 | 4.8625 | 5.0601 | 5.3675 |
| (0.167, 0.167, 0.25) | 1.9970 | 2.1422 | 2.3042 | 4.8657 | 5.0674 | 5.3926 |
| (0.167, 0.333, −0.25) | 1.9934 | 2.1439 | 2.3028 | 4.8628 | 5.0641 | 5.3938 |
| (0, 0.333, 0) | 1.9868 | 2.1408 | 2.2998 | 4.8630 | 5.0659 | 5.3869 |
| (0.333, 0.167, −0.25) | 1.9932 | 2.1520 | 2.2969 | 4.8630 | 5.0602 | 5.3694 |
| (0.333, −0.167, 0) | 1.9780 | 2.1533 | 2.2943 | 4.8630 | 5.0560 | 5.3323 |
| (0.167, 0, 0.5) | 1.9889 | 2.1435 | 2.3002 | 4.8632 | 5.0650 | 5.3816 |
| (0.167, 0.167, 0.5) | 1.9932 | 2.1427 | 2.3035 | 4.8649 | 5.0664 | 5.3935 |
| (0.167, 0.333, 0) | 1.9962 | 2.1433 | 2.3019 | 4.8634 | 5.0658 | 5.3955 |
| (0, 0.5, 0) | 1.9843 | 2.1412 | 2.2973 | 4.8635 | 5.0645 | 5.3824 |
| (0.167, −0.333, −0.25) | 1.9928 | 2.1457 | 2.2981 | 4.8635 | 5.0596 | 5.3430 |
| (0, 0.167, 0.5) | 1.9896 | 2.1403 | 2.3029 | 4.8636 | 5.0674 | 5.3936 |
| (0.5, 0.167, 0) | 1.9782 | 2.1572 | 2.2932 | 4.8636 | 5.0546 | 5.3450 |
| (0, 0.333, −0.25) | 1.9857 | 2.1412 | 2.2990 | 4.8638 | 5.0645 | 5.3815 |
| (0.167, 0.333, 0.5) | 1.9987 | 2.1431 | 2.3026 | 4.8676 | 5.0647 | 5.3917 |
| (0.167, −0.167, 0.5) | 1.9872 | 2.1449 | 2.2960 | 4.8642 | 5.0623 | 5.3648 |
| (0.167, 0.5, −0.25) | 1.9945 | 2.1450 | 2.2997 | 4.8644 | 5.0608 | 5.3639 |
| (0.167, −0.333, 0) | 1.9836 | 2.1452 | 2.2966 | 4.8645 | 5.0617 | 5.3609 |
| (0.167, 0, 0.25) | 1.9879 | 2.1430 | 2.3013 | 4.8646 | 5.0659 | 5.3828 |
| (0.167, 0.5, 0) | 1.9898 | 2.1444 | 2.2977 | 4.8649 | 5.0631 | 5.3807 |
| (0, 0.333, 0.25) | 1.9954 | 2.1413 | 2.3000 | 4.8650 | 5.0648 | 5.3787 |
| (0, 0.5, 0.25) | 1.9921 | 2.1418 | 2.2973 | 4.8651 | 5.0629 | 5.3705 |
| (0.167, 0.333, 0.25) | 2.0009 | 2.1425 | 2.3016 | 4.8678 | 5.0663 | 5.3927 |
| (0.167, −0.167, 0.25) | 1.9802 | 2.1443 | 2.2961 | 4.8654 | 5.0634 | 5.3725 |
| (0.333, 0.333, 0) | 1.9996 | 2.1514 | 2.2995 | 4.8654 | 5.0618 | 5.3813 |
| (0.333, −0.333, −0.25) | 1.9949 | 2.1522 | 2.2970 | 4.8654 | 5.0575 | 5.3470 |
| (0.5, 0, 0.25) | 1.9765 | 2.1565 | 2.2886 | 4.8657 | 5.0532 | 5.3236 |
| (0, 0.333, 0.5) | 1.9945 | 2.1415 | 2.2992 | 4.8659 | 5.0634 | 5.3738 |
| (0.333, 0.333, −0.25) | 1.9994 | 2.1513 | 2.2996 | 4.8659 | 5.0615 | 5.3832 |
| (0.333, −0.333, 0) | 1.9883 | 2.1526 | 2.2946 | 4.8660 | 5.0577 | 5.3527 |
| (0.333, 0, 0.5) | 1.9857 | 2.1512 | 2.2901 | 4.8666 | 5.0571 | 5.3444 |
| (0.5, 0.333, 0) | 1.9946 | 2.1562 | 2.2953 | 4.8666 | 5.0580 | 5.3670 |
| (0.333, 0.333, 0.5) | 2.0011 | 2.1495 | 2.3001 | 4.8720 | 5.0617 | 5.3797 |
| (0.5, 0.167, 0.25) | 1.9833 | 2.1557 | 2.2928 | 4.8667 | 5.0546 | 5.3411 |
| (0.333, 0.333, 0.25) | 2.0012 | 2.1495 | 2.3000 | 4.8711 | 5.0620 | 5.3777 |
| (0.333, 0, 0.25) | 1.9780 | 2.1514 | 2.2924 | 4.8668 | 5.0569 | 5.3437 |
| (0.167, −0.333, 0.5) | 1.9941 | 2.1454 | 2.2950 | 4.8669 | 5.0605 | 5.3579 |
| (0.333, 0.5, −0.25) | 2.0009 | 2.1514 | 2.2996 | 4.8672 | 5.0602 | 5.3750 |
| (0, 0.5, 0.5) | 1.9987 | 2.1422 | 2.2971 | 4.8672 | 5.0610 | 5.3587 |
| (0.333, 0.5, 0) | 1.9989 | 2.1517 | 2.2972 | 4.8673 | 5.0607 | 5.3801 |
| (0.167, −0.333, 0.25) | 1.9854 | 2.1448 | 2.2935 | 4.8674 | 5.0625 | 5.3728 |
| (0.5, 0.167, −0.25) | 1.9840 | 2.1559 | 2.2886 | 4.8677 | 5.0551 | 5.3416 |
| (0.333, −0.167, 0.5) | 1.9879 | 2.1514 | 2.2888 | 4.8678 | 5.0566 | 5.3395 |
| (0.333, 0.5, 0.5) | 2.0051 | 2.1497 | 2.2989 | 4.8733 | 5.0610 | 5.3747 |
| (0.333, 0.167, 0.25) | 1.9890 | 2.1503 | 2.2979 | 4.8680 | 5.0597 | 5.3664 |
| (0.5, 0.5, 0) | 2.0023 | 2.1557 | 2.2963 | 4.8681 | 5.0597 | 5.3765 |
| (0.333, −0.167, 0.25) | 1.9787 | 2.1518 | 2.2887 | 4.8684 | 5.0563 | 5.3366 |
| (0.167, 0.5, 0.5) | 2.0010 | 2.1444 | 2.2983 | 4.8687 | 5.0617 | 5.3714 |
| (0.5, 0.5, 0.5) | 2.0069 | 2.1526 | 2.2983 | 4.8763 | 5.0600 | 5.3719 |
| (0.333, 0.167, 0.5) | 1.9921 | 2.1502 | 2.2957 | 4.8686 | 5.0598 | 5.3691 |
| (0.167, 0.5, 0.25) | 1.9967 | 2.1439 | 2.2964 | 4.8687 | 5.0639 | 5.3831 |
| (0.5, 0, 0.5) | 1.9835 | 2.1551 | 2.2846 | 4.8692 | 5.0534 | 5.3056 |
| (0.5, 0.5, 0.25) | 2.0046 | 2.1542 | 2.2973 | 4.8723 | 5.0599 | 5.3745 |
| (0.5, 0.333, 0.25) | 1.9975 | 2.1546 | 2.2972 | 4.8700 | 5.0579 | 5.3622 |
| (0.333, 0.5, 0.25) | 2.0030 | 2.1498 | 2.2963 | 4.8729 | 5.0615 | 5.3788 |
| (0.5, 0.167, 0.5) | 1.9896 | 2.1544 | 2.2881 | 4.8709 | 5.0550 | 5.3361 |
| (0.5, 0.333, −0.25) | 1.9980 | 2.1548 | 2.2931 | 4.8710 | 5.0584 | 5.3711 |
| (0.333, −0.333, 0.5) | 1.9983 | 2.1507 | 2.2932 | 4.8711 | 5.0584 | 5.3581 |
| (0.333, −0.333, 0.25) | 1.9916 | 2.1508 | 2.2907 | 4.8715 | 5.0587 | 5.3665 |
| (0.5, 0.333, 0.5) | 2.0013 | 2.1532 | 2.2949 | 4.8744 | 5.0583 | 5.3657 |

BoltzTraP2 returned 2.3076 eV for the valence band's top and 4.8592 eV for the conduction band's bottom. Their difference is a gap of 2.552 eV, against 2.548 eV in the run that relaxed the cell, which had rVV10 and other settings. The gap is left as it is, with no hybrid's correction.

A series can swing between its points, so 36 further k-points beside the edges were calculated and kept out of the fit:

| k | V1 calculated | V1 fitted | C1 calculated | C1 fitted |
| --- | --- | --- | --- | --- |
| (−0.012, −0.007, 0.007) | 2.3076 | 2.3076 | 4.8613 | 4.8614 |
| (−0.009, 0.019, −0.039) | 2.3074 | 2.3075 | 4.8614 | 4.8614 |
| (0.032, −0.047, −0.024) | 2.3071 | 2.3071 | 4.8614 | 4.8614 |
| (0.059, 0.038, −0.102) | 2.3072 | 2.3072 | 4.8608 | 4.8608 |
| (−0.012, −0.007, 0.257) | 2.3062 | 2.3063 | 4.8619 | 4.8619 |
| (−0.009, 0.019, 0.211) | 2.3066 | 2.3067 | 4.8619 | 4.8619 |
| (0.032, −0.047, 0.226) | 2.3055 | 2.3056 | 4.8625 | 4.8624 |
| (0.059, 0.038, 0.148) | 2.3066 | 2.3066 | 4.8625 | 4.8625 |
| (−0.012, −0.007, −0.493) | 2.3049 | 2.3048 | 4.8625 | 4.8626 |
| (−0.009, 0.019, 0.461) | 2.3049 | 2.3048 | 4.8625 | 4.8626 |
| (0.032, −0.047, 0.476) | 2.3042 | 2.3041 | 4.8626 | 4.8627 |
| (0.059, 0.038, 0.398) | 2.3047 | 2.3047 | 4.8632 | 4.8633 |
| (−0.012, 0.159, 0.007) | 2.3050 | 2.3050 | 4.8620 | 4.8619 |
| (−0.009, 0.185, −0.039) | 2.3041 | 2.3041 | 4.8620 | 4.8620 |
| (0.032, 0.12, −0.024) | 2.3066 | 2.3065 | 4.8614 | 4.8614 |
| (0.059, 0.205, −0.102) | 2.3047 | 2.3047 | 4.8613 | 4.8613 |
| (0.155, −0.007, 0.007) | 2.3043 | 2.3044 | 4.8611 | 4.8611 |
| (0.158, 0.019, −0.039) | 2.3049 | 2.3049 | 4.8604 | 4.8603 |
| (0.199, −0.047, −0.024) | 2.3019 | 2.3019 | 4.8608 | 4.8607 |
| (0.226, 0.038, −0.102) | 2.3023 | 2.3023 | 4.8594 | 4.8594 |
| (0.155, −0.007, −0.243) | 2.3034 | 2.3035 | 4.8598 | 4.8598 |
| (0.158, 0.019, −0.289) | 2.3031 | 2.3032 | 4.8601 | 4.8601 |
| (0.199, −0.047, −0.274) | 2.3003 | 2.3003 | 4.8600 | 4.8600 |
| (0.226, 0.038, −0.352) | 2.2994 | 2.2994 | 4.8613 | 4.8613 |
| (0.155, 0.159, 0.007) | 2.3054 | 2.3055 | 4.8614 | 4.8614 |
| (0.158, 0.185, −0.039) | 2.3052 | 2.3052 | 4.8610 | 4.8610 |
| (0.199, 0.12, −0.024) | 2.3044 | 2.3044 | 4.8607 | 4.8607 |
| (0.226, 0.205, −0.102) | 2.3033 | 2.3033 | 4.8608 | 4.8608 |
| (0.155, 0.159, −0.243) | 2.3047 | 2.3047 | 4.8604 | 4.8604 |
| (0.158, 0.185, −0.289) | 2.3044 | 2.3043 | 4.8612 | 4.8612 |
| (0.199, 0.12, −0.274) | 2.3030 | 2.3030 | 4.8603 | 4.8604 |
| (0.226, 0.205, −0.352) | 2.3025 | 2.3023 | 4.8633 | 4.8633 |
| (0.155, −0.174, −0.243) | 2.3002 | 2.3002 | 4.8613 | 4.8613 |
| (0.158, −0.148, −0.289) | 2.2999 | 2.2999 | 4.8612 | 4.8612 |
| (0.199, −0.214, −0.274) | 2.2979 | 2.2978 | 4.8619 | 4.8619 |
| (0.226, −0.129, −0.352) | 2.2964 | 2.2963 | 4.8619 | 4.8619 |

Over all the bands, weighted by how near each level is to its edge, the root mean square miss is 0.2 meV. The series overshoots the calculated edges by 1 meV at most.

### Valleys and band edges

A valley is a minimum of a band's distance from the gap. Minima with a barrier of under 15 meV between them count as one valley, which is placed at a point of symmetry if it holds one, and its depth is that of its lowest point. These lie within 0.3 eV of their edge. Copies are those that symmetry makes, less any that are joined in that way, and more copies or bands hold more carriers at the same energy. Each band here holds one electron to a cell, since the two spins are counted apart.

| Carriers | k | Depth (eV) | Copies | Bands |
| --- | --- | --- | --- | --- |
| holes | (0, 0, 0) | 0.000 | 1 | 1 |
| holes | (0.5, 0, 0) | 0.150 | 1 | 1 |
| electrons | (0, 0, 0) | 0.000 | 1 | 1 |
| electrons | (0.5, 0, 0) | 0.194 | 1 | 1 |

The highest valence band is 0.02 eV wide among the calculated points, and the lowest conduction band 0.02 eV.

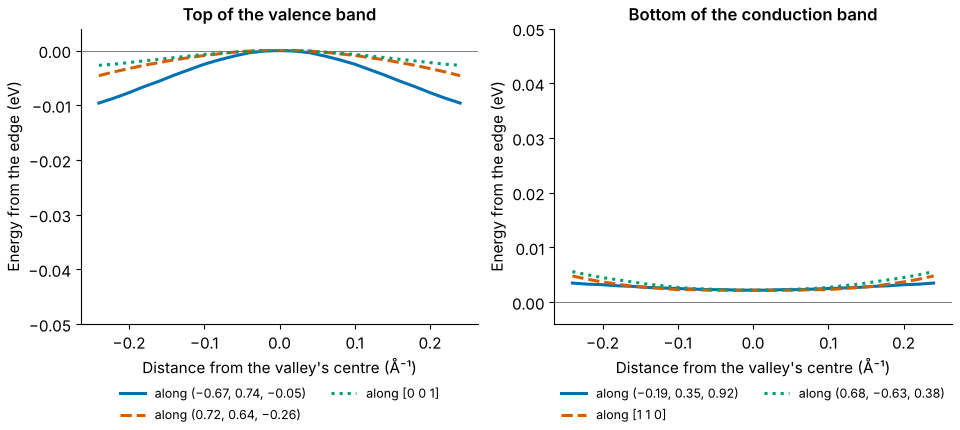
The interpolated bands of Ta4Se3O19 (S2) near each edge, in r²SCAN, along the three principal axes of that side's conductivity. Thick lines are the band at the edge, and thin ones any of the next three that come into view. The two panels have their own scales.

The band at the holes' edge, in eV from that edge, through k = (0, 0, 0):

| Distance (Å⁻¹) | Along (−0.67, 0.74, −0.05) | Along (0.72, 0.64, −0.26) | Along [0 0 1] |
| --- | --- | --- | --- |
| −0.24 | −0.0096 | −0.0046 | −0.0027 |
| −0.22 | −0.0087 | −0.0039 | −0.0025 |
| −0.20 | −0.0077 | −0.0033 | −0.0022 |
| −0.18 | −0.0066 | −0.0027 | −0.0019 |
| −0.16 | −0.0056 | −0.0022 | −0.0016 |
| −0.14 | −0.0045 | −0.0017 | −0.0013 |
| −0.12 | −0.0035 | −0.0013 | −0.0010 |
| −0.10 | −0.0025 | −0.0009 | −0.0007 |
| −0.08 | −0.0017 | −0.0006 | −0.0005 |
| −0.06 | −0.0010 | −0.0003 | −0.0003 |
| −0.04 | −0.0004 | −0.0001 | −0.0001 |
| −0.02 | −0.0001 | 0.0000 | 0.0000 |
| 0.00 | 0.0000 | 0.0000 | 0.0000 |
| 0.02 | −0.0001 | 0.0000 | 0.0000 |
| 0.04 | −0.0004 | −0.0001 | −0.0001 |
| 0.06 | −0.0010 | −0.0003 | −0.0003 |
| 0.08 | −0.0017 | −0.0006 | −0.0005 |
| 0.10 | −0.0025 | −0.0009 | −0.0007 |
| 0.12 | −0.0035 | −0.0013 | −0.0010 |
| 0.14 | −0.0045 | −0.0017 | −0.0013 |
| 0.16 | −0.0056 | −0.0022 | −0.0016 |
| 0.18 | −0.0066 | −0.0027 | −0.0019 |
| 0.20 | −0.0077 | −0.0033 | −0.0022 |
| 0.22 | −0.0087 | −0.0039 | −0.0025 |
| 0.24 | −0.0096 | −0.0046 | −0.0027 |

Its rise is its mean move away from the gap at ±0.04 Å⁻¹, and a parabola has m/mₑ = 3.81 eV Å² × k² over that rise. These masses are the fitted series' at this one point, and the next section's average over all the warm carriers.

| Along | Rise (meV) | Mass (mₑ) |
| --- | --- | --- |
| (−0.67, 0.74, −0.05) | 0.40 | 15 |
| (0.72, 0.64, −0.26) | 0.10 | flat |
| [0 0 1] | 0.10 | flat |

The band at the electrons' edge, in eV from that edge, through k = (0, 0, 0):

| Distance (Å⁻¹) | Along (−0.19, 0.35, 0.92) | Along [1 1 0] | Along (0.68, −0.63, 0.38) |
| --- | --- | --- | --- |
| −0.24 | 0.0035 | 0.0048 | 0.0056 |
| −0.22 | 0.0033 | 0.0042 | 0.0050 |
| −0.20 | 0.0032 | 0.0037 | 0.0045 |
| −0.18 | 0.0030 | 0.0033 | 0.0041 |
| −0.16 | 0.0029 | 0.0029 | 0.0037 |
| −0.14 | 0.0027 | 0.0027 | 0.0033 |
| −0.12 | 0.0026 | 0.0025 | 0.0030 |
| −0.10 | 0.0025 | 0.0023 | 0.0027 |
| −0.08 | 0.0024 | 0.0023 | 0.0025 |
| −0.06 | 0.0023 | 0.0022 | 0.0024 |
| −0.04 | 0.0023 | 0.0022 | 0.0023 |
| −0.02 | 0.0022 | 0.0022 | 0.0022 |
| 0.00 | 0.0022 | 0.0022 | 0.0022 |
| 0.02 | 0.0022 | 0.0022 | 0.0022 |
| 0.04 | 0.0023 | 0.0022 | 0.0023 |
| 0.06 | 0.0023 | 0.0022 | 0.0024 |
| 0.08 | 0.0024 | 0.0023 | 0.0025 |
| 0.10 | 0.0025 | 0.0023 | 0.0027 |
| 0.12 | 0.0026 | 0.0025 | 0.0030 |
| 0.14 | 0.0027 | 0.0027 | 0.0033 |
| 0.16 | 0.0029 | 0.0029 | 0.0037 |
| 0.18 | 0.0030 | 0.0033 | 0.0041 |
| 0.20 | 0.0032 | 0.0037 | 0.0045 |
| 0.22 | 0.0033 | 0.0042 | 0.0050 |
| 0.24 | 0.0035 | 0.0048 | 0.0056 |

Its rises and masses are found in the same way.

| Along | Rise (meV) | Mass (mₑ) |
| --- | --- | --- |
| (−0.19, 0.35, 0.92) | 0.10 | flat |
| [1 1 0] | 0.00 | flat |
| (0.68, −0.63, 0.38) | 0.10 | flat |

### Effective masses

The mass that counts for conduction averages over every valley and band that the carriers occupy. With one time τ between collisions, σ = ne²τ/m, so the calculated σ/τ and n give the tensor 1/m without any knowledge of τ.

For holes at 300 K, BoltzTraP2 returned these densities and conductivities, with σ/τ in 10¹⁶ S/(m s):

| Fermi level into the band (eV) | Holes per cm³ | xx | xy | xz | yy | yz | zz |
| --- | --- | --- | --- | --- | --- | --- | --- |
| −0.290 | 1.31×10¹⁶ | 0.0002 | −0.0001 | 0.0000 | 0.0002 | 0.0000 | 0.0000 |
| −0.270 | 2.83×10¹⁶ | 0.0003 | −0.0002 | 0.0000 | 0.0004 | 0.0000 | 0.0001 |
| −0.250 | 6.14×10¹⁶ | 0.0007 | −0.0004 | 0.0000 | 0.0008 | −0.0001 | 0.0002 |
| −0.230 | 1.33×10¹⁷ | 0.0015 | −0.0009 | 0.0000 | 0.0017 | −0.0001 | 0.0005 |
| −0.210 | 2.88×10¹⁷ | 0.0033 | −0.0020 | 0.0000 | 0.0037 | −0.0003 | 0.0010 |
| −0.190 | 6.25×10¹⁷ | 0.0072 | −0.0043 | 0.0001 | 0.0080 | −0.0006 | 0.0021 |
| −0.170 | 1.35×10¹⁸ | 0.0157 | −0.0092 | 0.0002 | 0.0173 | −0.0014 | 0.0046 |
| −0.150 | 2.93×10¹⁸ | 0.0339 | −0.0199 | 0.0004 | 0.0375 | −0.0029 | 0.0100 |
| −0.130 | 6.34×10¹⁸ | 0.0730 | −0.0430 | 0.0009 | 0.0808 | −0.0063 | 0.0215 |
| −0.110 | 1.37×10¹⁹ | 0.1566 | −0.0921 | 0.0019 | 0.1733 | −0.0136 | 0.0461 |
| −0.090 | 2.93×10¹⁹ | 0.3320 | −0.1952 | 0.0040 | 0.3672 | −0.0288 | 0.0980 |
| −0.070 | 6.19×10¹⁹ | 0.6860 | −0.4030 | 0.0081 | 0.7584 | −0.0599 | 0.2033 |

Between those rows, the 1.0×10¹⁷ holes per cm³ of a net doping of 10¹⁷ have this σ/τ, in the same unit:

```
    0.001158    -0.000681     0.000014
   -0.000681     0.001281    -0.000100
    0.000014    -0.000100     0.000340
```

Dividing by ne²/mₑ = 0.2818, also in that unit, gives 1/m in 1/mₑ:

```
    0.00411    -0.00242     0.00005
   -0.00242     0.00455    -0.00035
    0.00005    -0.00035     0.00121
```

Its principal masses are over 30 along (−0.67, 0.74, −0.05), over 30 along (0.72, 0.64, −0.26) and over 30 along [0 0 1]. The conductivity mass of grains side by side is their harmonic mean, 304 mₑ, which says only that the band is flat and its carriers are localised. The Fermi level lies 0.237 eV from the edge, inside the gap, where one parabolic band of free electrons would hold 2.58×10¹⁵ per cm³. The density-of-states mass is therefore (1.00×10¹⁷/2.58×10¹⁵)^(2/3) = 11.4 mₑ.

With four different tenths of the k-points left out of the fit, though never the two at the edges, the conductivity mass is 306.5, 307.8, 304.1 and 304.5. Its largest change, 3.6 mₑ, is taken as the error from the sampling.

For electrons at 300 K, BoltzTraP2 returned these densities and conductivities, with σ/τ in 10¹⁶ S/(m s):

| Fermi level into the band (eV) | Electrons per cm³ | xx | xy | xz | yy | yz | zz |
| --- | --- | --- | --- | --- | --- | --- | --- |
| −0.292 | 1.38×10¹⁶ | 0.0001 | 0.0000 | 0.0000 | 0.0001 | 0.0000 | 0.0001 |
| −0.272 | 2.99×10¹⁶ | 0.0001 | 0.0000 | 0.0000 | 0.0001 | 0.0000 | 0.0002 |
| −0.252 | 6.48×10¹⁶ | 0.0003 | 0.0000 | −0.0001 | 0.0003 | 0.0001 | 0.0005 |
| −0.232 | 1.40×10¹⁷ | 0.0006 | 0.0001 | −0.0002 | 0.0007 | 0.0002 | 0.0011 |
| −0.212 | 3.04×10¹⁷ | 0.0014 | 0.0002 | −0.0003 | 0.0015 | 0.0005 | 0.0024 |
| −0.192 | 6.59×10¹⁷ | 0.0030 | 0.0004 | −0.0007 | 0.0033 | 0.0010 | 0.0052 |
| −0.172 | 1.43×10¹⁸ | 0.0065 | 0.0010 | −0.0016 | 0.0071 | 0.0023 | 0.0114 |
| −0.152 | 3.09×10¹⁸ | 0.0140 | 0.0021 | −0.0035 | 0.0153 | 0.0049 | 0.0246 |
| −0.132 | 6.68×10¹⁸ | 0.0301 | 0.0045 | −0.0075 | 0.0331 | 0.0105 | 0.0530 |
| −0.112 | 1.44×10¹⁹ | 0.0645 | 0.0096 | −0.0161 | 0.0709 | 0.0225 | 0.1136 |
| −0.092 | 3.09×10¹⁹ | 0.1367 | 0.0204 | −0.0342 | 0.1502 | 0.0477 | 0.2405 |
| −0.072 | 6.52×10¹⁹ | 0.2820 | 0.0418 | −0.0708 | 0.3098 | 0.0986 | 0.4960 |

Between those rows, the 1.0×10¹⁷ electrons per cm³ of a net doping of 10¹⁷ have this σ/τ, in the same unit:

```
    0.000452     0.000068    -0.000113
    0.000068     0.000497     0.000158
   -0.000113     0.000158     0.000796
```

Dividing by ne²/mₑ = 0.2818, also in that unit, gives 1/m in 1/mₑ:

```
    0.00160     0.00024    -0.00040
    0.00024     0.00176     0.00056
   -0.00040     0.00056     0.00282
```

Its principal masses are over 30 along (−0.19, 0.35, 0.92), over 30 along [1 1 0] and over 30 along (0.68, −0.63, 0.38). The conductivity mass of grains side by side is their harmonic mean, 485 mₑ, which says only that the band is flat and its carriers are localised. The Fermi level lies 0.240 eV from the edge, inside the gap, where one parabolic band of free electrons would hold 2.30×10¹⁵ per cm³. The density-of-states mass is therefore (1.00×10¹⁷/2.30×10¹⁵)^(2/3) = 12.4 mₑ.

With four different tenths of the k-points left out of the fit, though never the two at the edges, the conductivity mass is 489.0, 485.4, 488.9 and 487.1. Its largest change, 4.4 mₑ, is taken as the error from the sampling. BoltzTraP2's four fits and sums, for both carriers, took 32 s on 4 CPUs (AMD EPYC).

Hotter carriers reach further from the edge, where a band is no longer a parabola and other valleys begin:

| Carriers | T (K) | Lightest | Middle | Heaviest | Conductivity mass | Density-of-states mass |
| --- | --- | --- | --- | --- | --- | --- |
| holes | 300 | over 30 | over 30 | over 30 | over 30 | 11.4 |
| holes | 600 | over 30 | over 30 | over 30 | over 30 | 6.69 |
| holes | 900 | over 30 | over 30 | over 30 | over 30 | 4.97 |
| electrons | 300 | over 30 | over 30 | over 30 | over 30 | 12.4 |
| electrons | 600 | over 30 | over 30 | over 30 | over 30 | 6.81 |
| electrons | 900 | over 30 | over 30 | over 30 | over 30 | 4.85 |

### The undoped crystal

A band holds carriers as N = 2(m kT/2πħ²)^(3/2) levels at its edge would, with m the density-of-states mass above. Heat then excites nᵢ = √(N_c N_v) exp(−E_g/2kT) of each kind. The gap is 2.552 eV, as these bands have it, with no hybrid's correction, which may make nᵢ too high, and is kept at its value for atoms at rest.

| T (K) | N_c (per cm³) | N_v (per cm³) | E_g/2kT | nᵢ (per cm³) | Fermi level above the valence top (eV) |
| --- | --- | --- | --- | --- | --- |
| 300 | 1.09×10²¹ | 9.72×10²⁰ | 49.35 | 0.380 | 1.274 |
| 600 | 1.26×10²¹ | 1.23×10²¹ | 24.68 | 2.39×10¹⁰ | 1.275 |
| 900 | 1.39×10²¹ | 1.45×10²¹ | 16.45 | 1.02×10¹⁴ | 1.277 |

### Limits

A mass's error bar is its largest change when a tenth of the k-points is left out of the fit. That covers the sampling alone, and not the functional or the model. Any open shell's filling is the one in which the run settled, and wasn't compared with others. No Boltzmann mobility is given. Moments that heat has disordered would scatter the carriers and change their bands, which this calculation leaves out. Whether the crystal can be doped is a question for its defects.

## Thermoelectric transport in Ta4Se3O19 (S2)

The bands are VASP's, in r²SCAN, with a Hubbard U where the polymorph has one.

The values are those of state S2, which stands for the polymorph. The bands, and any rates of scattering, are those of the calculation of the carriers.

### From the bands alone

The Seebeck coefficient S is the mean entropy that a carrier takes with it, over its charge. It depends on how the time between collisions changes with energy, and not on its size, so with few carriers, all of one kind, the bands nearly settle it. Rigid bands are filled to each doping. Two simple models show how much it hangs on the scattering: one time for all carriers, and a rate in proportion to the density of states, as sound waves give. σ/τ is the conductivity for each second of that one time. A mean S is tr(σS)/tr σ, in which each direction counts by its conductivity, so off-diagonal terms can put it outside the three entries shown. The second model's rate can turn the sign of S, which is that model's doing and no prediction. Where heat excites about as many carriers as the doping gives, electrons and holes cancel in S, which then hangs on the gap and on the ratio of their times.

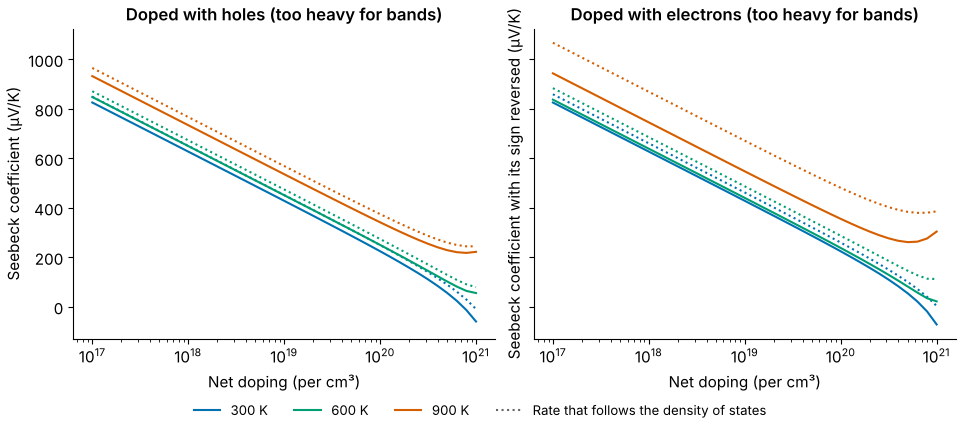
The Seebeck coefficient of Ta4Se3O19 (S2) from its bands alone, for grains side by side. Solid lines give every carrier the same time between collisions, and dotted ones a rate of scattering in proportion to the density of states. Where the carriers are too heavy for bands, the values are only formal.

With holes, which are too heavy for band transport, so that these are formal values, BoltzTraP2's sums give the following, with S in μV/K:

| T (K) | Net doping per cm³ | Fermi level into the band (eV) | S xx | S yy | S zz | Mean S | Mean S in the second model | σ/τ (S/(m s)) |
| --- | --- | --- | --- | --- | --- | --- | --- | --- |
| 300 | 10¹⁷ | −0.237 | +828 | +824 | +833 | +826 | +849 | 9.26×10¹² |
| 300 | 3×10¹⁷ | −0.209 | +733 | +729 | +738 | +731 | +755 | 2.78×10¹³ |
| 300 | 10¹⁸ | −0.178 | +630 | +625 | +635 | +628 | +651 | 9.26×10¹³ |
| 300 | 3×10¹⁸ | −0.149 | +535 | +530 | +540 | +533 | +556 | 2.77×10¹⁴ |
| 300 | 10¹⁹ | −0.118 | +431 | +426 | +436 | +429 | +452 | 9.20×10¹⁴ |
| 300 | 3×10¹⁹ | −0.089 | +335 | +330 | +340 | +333 | +357 | 2.72×10¹⁵ |
| 300 | 10²⁰ | −0.057 | +227 | +222 | +232 | +225 | +250 | 8.62×10¹⁵ |
| 300 | 3×10²⁰ | −0.024 | +120 | +113 | +123 | +116 | +145 | 2.20×10¹⁶ |
| 300 | 10²¹ | +0.033 | −33 | −73 | −61 | −59 | −9 | 2.86×10¹⁶ |
| 600 | 10¹⁷ | −0.487 | +865 | +842 | +853 | +848 | +872 | 4.72×10¹² |
| 600 | 3×10¹⁷ | −0.430 | +771 | +748 | +758 | +754 | +777 | 1.42×10¹³ |
| 600 | 10¹⁸ | −0.368 | +667 | +644 | +655 | +650 | +673 | 4.72×10¹³ |
| 600 | 3×10¹⁸ | −0.311 | +572 | +549 | +560 | +555 | +578 | 1.41×10¹⁴ |
| 600 | 10¹⁹ | −0.248 | +468 | +445 | +456 | +451 | +474 | 4.69×10¹⁴ |
| 600 | 3×10¹⁹ | −0.191 | +373 | +350 | +361 | +356 | +379 | 1.39×10¹⁵ |
| 600 | 10²⁰ | −0.126 | +269 | +243 | +255 | +250 | +274 | 4.43×10¹⁵ |
| 600 | 3×10²⁰ | −0.062 | +173 | +142 | +155 | +150 | +176 | 1.16×10¹⁶ |
| 600 | 10²¹ | +0.036 | +93 | +38 | +70 | +56 | +80 | 2.15×10¹⁶ |
| 900 | 10¹⁷ | −0.743 | +941 | +932 | +990 | +933 | +966 | 3.61×10¹² |
| 900 | 3×10¹⁷ | −0.658 | +846 | +838 | +896 | +838 | +871 | 1.08×10¹³ |
| 900 | 10¹⁸ | −0.564 | +743 | +734 | +792 | +734 | +767 | 3.60×10¹³ |
| 900 | 3×10¹⁸ | −0.479 | +648 | +639 | +698 | +640 | +673 | 1.08×10¹⁴ |
| 900 | 10¹⁹ | −0.385 | +544 | +536 | +594 | +536 | +569 | 3.59×10¹⁴ |
| 900 | 3×10¹⁹ | −0.299 | +450 | +442 | +501 | +442 | +475 | 1.07×10¹⁵ |
| 900 | 10²⁰ | −0.203 | +349 | +341 | +403 | +342 | +375 | 3.47×10¹⁵ |
| 900 | 3×10²⁰ | −0.109 | +262 | +258 | +327 | +258 | +291 | 9.65×10¹⁵ |
| 900 | 10²¹ | +0.022 | +198 | +228 | +314 | +222 | +245 | 2.67×10¹⁶ |

With four different tenths of the k-points left out of the fit, the mean S at 300 K and 10¹⁹ holes per cm³ is +428.5, +428.4, +428.6 and +428.6.

With electrons, which are too heavy for band transport, so that these are formal values, BoltzTraP2's sums give the following, with S in μV/K:

| T (K) | Net doping per cm³ | Fermi level into the band (eV) | S xx | S yy | S zz | Mean S | Mean S in the second model | σ/τ (S/(m s)) |
| --- | --- | --- | --- | --- | --- | --- | --- | --- |
| 300 | 10¹⁷ | −0.240 | −827 | −826 | −825 | −826 | −859 | 5.82×10¹² |
| 300 | 3×10¹⁷ | −0.212 | −732 | −732 | −730 | −731 | −765 | 1.74×10¹³ |
| 300 | 10¹⁸ | −0.181 | −628 | −628 | −626 | −627 | −661 | 5.81×10¹³ |
| 300 | 3×10¹⁸ | −0.152 | −534 | −533 | −531 | −533 | −566 | 1.74×10¹⁴ |
| 300 | 10¹⁹ | −0.121 | −429 | −429 | −427 | −429 | −462 | 5.78×10¹⁴ |
| 300 | 3×10¹⁹ | −0.092 | −334 | −333 | −331 | −333 | −367 | 1.71×10¹⁵ |
| 300 | 10²⁰ | −0.060 | −225 | −225 | −223 | −224 | −260 | 5.42×10¹⁵ |
| 300 | 3×10²⁰ | −0.027 | −117 | −116 | −114 | −115 | −155 | 1.39×10¹⁶ |
| 300 | 10²¹ | +0.031 | +64 | +69 | +76 | +71 | −4 | 1.76×10¹⁶ |
| 600 | 10¹⁷ | −0.488 | −851 | −845 | −828 | −838 | −884 | 2.98×10¹² |
| 600 | 3×10¹⁷ | −0.431 | −756 | −750 | −733 | −743 | −789 | 8.95×10¹² |
| 600 | 10¹⁸ | −0.369 | −652 | −646 | −630 | −639 | −686 | 2.98×10¹³ |
| 600 | 3×10¹⁸ | −0.312 | −558 | −551 | −535 | −544 | −591 | 8.93×10¹³ |
| 600 | 10¹⁹ | −0.250 | −454 | −447 | −431 | −440 | −487 | 2.96×10¹⁴ |
| 600 | 3×10¹⁹ | −0.192 | −359 | −352 | −335 | −345 | −392 | 8.77×10¹⁴ |
| 600 | 10²⁰ | −0.127 | −253 | −246 | −227 | −238 | −287 | 2.79×10¹⁵ |
| 600 | 3×10²⁰ | −0.062 | −154 | −145 | −120 | −134 | −190 | 7.21×10¹⁵ |
| 600 | 10²¹ | +0.043 | −74 | −53 | +40 | −22 | −112 | 1.16×10¹⁶ |
| 900 | 10¹⁷ | −0.740 | −967 | −993 | −891 | −944 | −1068 | 2.34×10¹² |
| 900 | 3×10¹⁷ | −0.655 | −872 | −898 | −797 | −849 | −973 | 7.01×10¹² |
| 900 | 10¹⁸ | −0.561 | −768 | −795 | −693 | −746 | −869 | 2.34×10¹³ |
| 900 | 3×10¹⁸ | −0.476 | −674 | −700 | −598 | −651 | −775 | 7.00×10¹³ |
| 900 | 10¹⁹ | −0.382 | −570 | −597 | −495 | −548 | −672 | 2.33×10¹⁴ |
| 900 | 3×10¹⁹ | −0.296 | −477 | −504 | −401 | −454 | −579 | 6.93×10¹⁴ |
| 900 | 10²⁰ | −0.199 | −378 | −407 | −299 | −356 | −481 | 2.24×10¹⁵ |
| 900 | 3×10²⁰ | −0.103 | −299 | −334 | −212 | −279 | −406 | 6.20×10¹⁵ |
| 900 | 10²¹ | +0.039 | −279 | −348 | −219 | −304 | −386 | 1.75×10¹⁶ |

With four different tenths of the k-points left out of the fit, the mean S at 300 K and 10¹⁹ electrons per cm³ is −428.5, −428.5, −428.5 and −428.5.

### Limits

The error bar on a Seebeck coefficient from the bands alone is its largest change when a tenth of the k-points is left out of the fit. That covers the sampling alone, and not the functional or the model. No Hubbard term is added. The moments were started opposed, as in the lowest of the calculated orders that fit this cell, and the cell ended with 0.0 μB. That state is kept at every temperature. Any open shell's filling is the one in which the run settled, and wasn't compared with others. No power factor is given. Moments that heat has disordered would scatter the carriers and change their bands, which this calculation leaves out. The holes are so heavy that they may hop, and the Seebeck coefficient of a band then doesn't apply. The electrons are so heavy that they may hop, and the Seebeck coefficient of a band then doesn't apply. The bands are taken as rigid, and as they are at 0 K. Whether the crystal can be doped so far, or survives these temperatures, isn't decided here.
